# Simulated properties of Mn2NiHgO6, polymorph S5 (part 2 of 2)

The nominal charges in Mn2NiHgO6 are Mn +4, Ni +2, Hg +2 and O -2. A structure search gave the polymorphs and their orderings their names. “The learned potential” is the interatomic potential of that search. PET-MAD and PET-OMat are open learned potentials, and are named wherever they're used. These logs supplement a report on the compound, whose other calculations supply the inputs that aren't derived here.

S5, an ordered state, as relaxed in r²SCAN+rVV10 with no U, in fractional coordinates:
P-1; a 5.763, b 6.424, c 7.607, α 108.4, β 100.4, γ 102.8
Mn 2i 0.930 0.000 0.666
Mn 2i 0.255 0.007 0.997
Ni 2i 0.583 0.988 0.327
Hg 1h 0.500 0.500 0.500
Hg 1c 0.000 0.500 0.000
O 2i 0.401 0.174 0.485
O 2i 0.929 0.170 0.506
O 2i 0.421 0.830 0.849
O 2i 0.921 0.832 0.837
O 2i 0.237 0.179 0.842
O 2i 0.770 0.177 0.840
Mn has 6 O at 1.85–1.96 Å; Ni has 6 O at 2.00–2.04 Å; Hg has 2 O at 2.00–2.04 Å.
By those neighbours, the Mn polyhedra share edges with one another and form sheets; the Ni polyhedra share edges with one another and form isolated groups; no two Hg share an anion. All the bonds between cations and anions together form a three-dimensional network.

A calculation below may use another cell or other axes, or relax the structure again.

## Surface energies, cleavage and equilibrium shape of Mn₂NiHgO₆, polymorph S5

### Set-up

The slabs are cut from polymorph S5, as DFT relaxed it. Some spins start up and the others down, as in the lowest order that fits the crystal's cell. No other order or filling of the orbitals was tried in the slabs. U is 1.8 eV on Mn and 3.2 eV on Ni, as calculated for polymorph S2. The crystal's cell and atoms were relaxed without U, and are kept. Miller indices refer to the conventional P-1 cell with a = 5.763, b = 6.424 and c = 7.607 Å, α = 108.4°, β = 100.4° and γ = 102.8°.

A face's energy γ is what it costs to make a unit of its area, found from a slab with two faces: γ = (E_slab − N e_crystal)/2A, where the slab has N atoms and A is the area of one side. It sets which faces a crystal shows, where it cleaves, and how much small particles or thin films pay for their surface.

The many faces and cuts are ranked first in PET-OMat, an open machine-learned potential trained on PBE and PBE+U, with the D3 dispersion correction added. D3 alone treats Mn as Cu and Ni as Cu. The faces tried are the lattice's densest planes and those whose planes of atoms lie furthest apart. Each is cut between every two planes of atoms, through a plane whose atoms can be shared between the two sides, and along the path that breaks the weakest bonds, which needn't be flat. Every slab has the crystal's own composition. The lowest cuts are relaxed with their middle held, first in their own symmetry and then after a random shake of 0.1 Å.

### The ranking in PET-OMat

| Face | Spacing of lattice planes (Å) | Widest empty space between planes of atoms (Å) | Faces of its kind, with their opposites |
| --- | --- | --- | --- |
| (001) | 6.95 | 1.14 | 2 |
| (010) | 5.82 | 1.87 | 2 |
| (0 1 −1) | 5.60 | 1.63 | 2 |
| (100) | 5.41 | 0.82 | 2 |
| (1 0 −1) | 4.97 | 0.85 | 2 |
| (1 −1 0) | 4.73 | 0.74 | 2 |
| (1 −1 1) | 4.03 | 0.59 | 2 |
| (011) | 3.82 | 1.12 | 2 |
| (101) | 3.80 | 0.49 | 2 |
| (−1 1 1) | 3.80 | 1.64 | 2 |
| (−2 1 2) | 2.29 | 1.44 | 2 |

For the cuts that were relaxed the program returned the following, with energies in J/m². Each relaxation has at most 90 steps, and a shake is kept only if it gains over 0.02 J/m² and 4%. A result is rejected if an atom moves over 3 Å, atoms come too close, the slab swells by 2.4 Å or its surface energy falls below −0.03 J/m², which may also drop a real reconstruction. Broken bonds are counted for one surface cell, whose area is given. A bond's cutoff is put in the widest gap among that pair's distances in the crystal, between 1.15 and 1.4 times the shortest, which gives 2.55 Å for Hg–O, 2.36 Å for Mn–O and 2.55 Å for Ni–O.

| Face | Atoms | Area (Å²) | Like sides | Broken bonds | Largest move (Å) | As cut | Relaxed | Shaken |
| --- | --- | --- | --- | --- | --- | --- | --- | --- |
| (−1 1 1) | 80 | 66.1 | yes | 4 Mn–O, 2 Ni–O | 0.31 | 0.883 | 0.704 | 0.704 |
| (0 1 −1) | 60 | 44.8 | no | 3 Mn–O, 1 Ni–O, 1 Hg–O | 1.19 | 1.325 | 0.763 | 0.763 |
| (0 1 −1) | 120 | 89.7 | yes | 2 Hg–O, 4 Ni–O, 4 Mn–O | 2.40 | 1.396 | 0.831 | 0.830 |
| (0 1 −1) | 60 | 44.8 | no | 1 Hg–O, 2 Ni–O, 2 Mn–O | 2.31 | 1.401 | 0.835 | 0.835 |
| (010) | 60 | 43.1 | no | 2 Hg–O | 1.00 | 1.185 | 0.852 | 0.852 |
| (010) | 120 | 86.2 | yes | 4 Hg–O | 1.38 | 1.173 | 0.857 | 0.857 |
| (0 1 −1) | 120 | 89.7 | yes | 2 Hg–O, 4 Ni–O, 4 Mn–O | 2.40 | 1.397 | 0.867 | 0.866 |
| (−1 1 1) | 80 | 66.1 | no | 2 Hg–O, 2 Ni–O, 4 Mn–O | 2.14 | 1.704 | 0.948 | 0.948 |
| (−2 1 2) | 80 | 109.4 | yes | 8 Mn–O, 4 Ni–O | 0.52 | 1.233 | 0.971 | 0.971 |
| (−1 1 1) | 80 | 66.1 | no | 2 Hg–O, 2 Ni–O, 4 Mn–O | 2.15 | 1.724 | 0.986 | 0.986 |
| (010) | 120 | 86.2 | no | 4 Hg–O | 0.69 | 1.165 | 0.998 | 0.994 |
| (010) | 60 | 43.1 | no | 2 Hg–O | 0.69 | 1.165 | 0.998 | 0.998 |
| (−2 1 2) | 80 | 109.4 | no | 8 Mn–O, 5 Ni–O, 1 Hg–O | 1.47 | 1.390 | 1.048 | 1.048 |
| (101) | 80 | 66.0 | no | 3 Ni–O, 5 Mn–O, 1 Hg–O | 1.18 | 1.496 | 1.051 | 1.051 |
| (100) | 120 | 92.8 | yes | 2 Hg–O, 4 Mn–O, 8 Ni–O | 1.47 | 1.731 | 1.061 | 1.061 |
| (100) | 120 | 92.8 | yes | 2 Hg–O, 4 Mn–O, 8 Ni–O | 1.46 | 1.734 | 1.067 | 1.067 |
| (100) | 60 | 46.4 | no | 1 Hg–O, 2 Mn–O, 4 Ni–O | 1.51 | 1.731 | 1.069 | 1.069 |
| (−1 1 1) | 80 | 66.1 | no | 3 Ni–O, 6 Mn–O | 2.90 | 1.539 | 1.072 (cut to 40 steps, as more were rejected) | rejected |
| (1 0 −1) | 60 | 50.5 | yes | 4 Mn–O, 2 Ni–O | 0.52 | 1.484 | 1.089 | 1.089 |
| (011) | 80 | 65.7 | no | 1 Hg–O, 4 Ni–O, 4 Mn–O | 2.58 | 1.809 | 1.116 | 1.115 |
| (011) | 160 | 131.4 | yes | 2 Hg–O, 8 Ni–O, 8 Mn–O | 2.48 | 1.802 | 1.117 | 1.116 |
| (011) | 160 | 131.4 | yes | 2 Hg–O, 8 Ni–O, 8 Mn–O | 2.13 | 1.806 | 1.118 | 1.115 |
| (1 −1 1) | 80 | 62.3 | yes | 4 Mn–O, 4 Ni–O | 0.47 | 1.423 | 1.127 | 1.127 |
| (101) | 80 | 66.0 | no | 6 Mn–O, 2 Ni–O, 1 Hg–O | 1.29 | 1.630 | 1.142 | 1.142 |
| (101) | 80 | 66.0 | yes | 2 Ni–O, 6 Mn–O | 0.43 | 1.481 | 1.153 | 1.153 |
| (100) | 60 | 46.4 | no | 3 Ni–O, 3 Mn–O | 0.29 | 1.350 | 1.160 | 1.160 |
| (001) | 40 | 36.1 | no | 3 Mn–O, 1 Ni–O, 1 Hg–O | 2.28 | 1.820 | 1.164 | 1.164 |
| (1 −1 0) | 60 | 53.1 | no | 2 Mn–O, 4 Ni–O, 1 Hg–O | 0.80 | 1.591 | 1.193 | 1.193 |
| (1 −1 0) | 120 | 106.2 | yes | 2 Hg–O, 4 Mn–O, 12 Ni–O | 2.22 | 2.028 | 1.226 | 1.226 |
| (1 −1 0) | 120 | 106.2 | no | 10 Ni–O, 6 Mn–O, 1 Hg–O | 2.18 | 1.887 | 1.230 | 1.230 |
| (1 −1 0) | 120 | 106.2 | no | 10 Ni–O, 6 Mn–O, 1 Hg–O | 2.23 | 1.888 | 1.237 | 1.237 |
| (001) | 40 | 36.1 | no | 4 Mn–O, 2 Ni–O | 2.47 | 1.975 | 1.252 | 1.252 |
| (011) | 80 | 65.7 | no | 2 Ni–O, 2 Mn–O, 3 Hg–O | 2.29 | 1.782 | 1.263 (cut to 40 steps, as more were rejected) | rejected |
| (1 0 −1) | 60 | 50.5 | no | 4 Mn–O, 3 Ni–O, 1 Hg–O | 1.39 | 1.861 | 1.279 | 1.279 |
| (011) | 80 | 65.7 | no | 3 Mn–O, 2 Ni–O, 2 Hg–O | 0.86 | 1.712 | 1.314 | 1.314 |
| (101) | 80 | 66.0 | no | 6 Mn–O, 3 Ni–O | 0.77 | 1.639 | 1.314 | 1.314 |
| (1 −1 1) | 80 | 62.3 | no | 5 Mn–O, 6 Ni–O | 2.69 | 2.253 | 1.363 | 1.363 |
| (1 −1 0) | 60 | 53.1 | no | 4 Ni–O, 4 Mn–O | 1.32 | 1.889 | 1.387 | 1.387 |
| (1 0 −1) | 60 | 50.5 | no | 3 Ni–O, 4 Mn–O | 0.65 | 1.775 | 1.409 | 1.409 |
| (001) | 40 | 36.1 | no | 2 Ni–O, 2 Mn–O, 1 Hg–O | 0.53 | 1.877 | 1.409 | 1.409 |
| (100) | 120 | 92.8 | no | 8 Ni–O, 5 Mn–O, 1 Hg–O | 0.93 | 1.717 | 1.449 | 1.448 |
| (1 0 −1) | 60 | 50.5 | no | 4 Mn–O, 3 Ni–O | 0.60 | 1.814 | 1.450 | 1.450 |
| (001) | 40 | 36.1 | no | 3 Mn–O, 2 Ni–O | 0.42 | 1.775 | 1.468 | 1.468 |
| (1 −1 1) | 80 | 62.3 | no | 5 Mn–O, 5 Ni–O | 1.52 | 2.081 | 1.689 | 1.689 |
| (1 −1 1) | 80 | 62.3 | yes | 4 Mn–O, 6 Ni–O | 0.40 | 2.030 | 1.705 | 1.704 |
| (001) | 80 | 72.2 | no | 6 Ni–O, 6 Mn–O | 0.47 | 2.010 | 1.733 | 1.733 |
| (−2 1 2) | 80 | 109.4 | no | 9 Mn–O, 7 Ni–O, 1 Hg–O | 0.90 | 2.126 | 1.799 | 1.799 |
| (001) | 80 | 72.2 | yes | 12 Mn–O, 2 Hg–O | 1.71 | 2.754 | 1.806 | 1.806 |
| (−2 1 2) | 80 | 109.4 | no | 9 Mn–O, 7 Ni–O, 2 Hg–O | 0.83 | 2.254 | 1.841 | 1.841 |

A face's best cut is its lowest, though a tie within 5% goes to one with like sides, and then to the one with fewest atoms. The whole ranking took 9 minutes on a machine with 16 CPU cores.

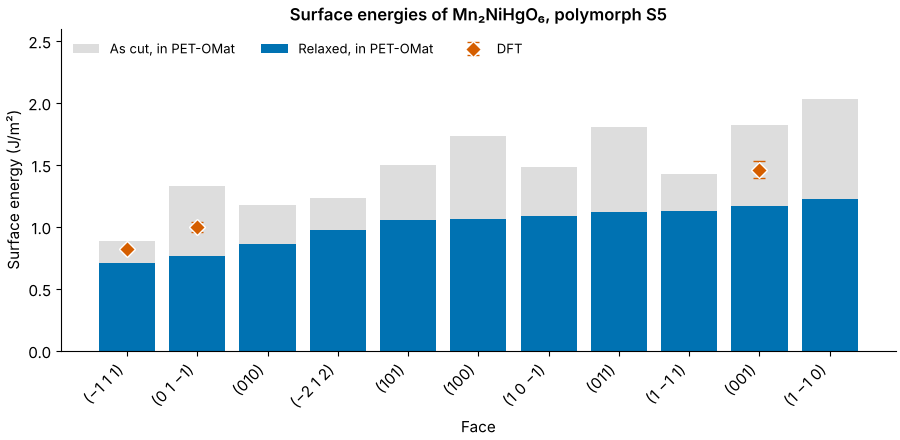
The energy of each face's best cut, before and after relaxing in PET-OMat, and in DFT for the faces that were run there, with their numerical errors where those are larger than the markers.

### The equilibrium shape

By Wulff's construction, the shape of least surface energy for its volume has each face at a distance from the centre in proportion to its γ. A face whose plane lies outside the others' doesn't appear. Where a slab's sides differ, both get their mean energy.

| Face | γ (J/m²) | Share of the area |
| --- | --- | --- |
| (−1 1 1) | 0.704 | 31% |
| (0 1 −1) | 0.763 | 28% |
| (010) | 0.857 | 12% |
| (−2 1 2) | 0.971 | none |
| (101) | 1.051 | 12% |
| (100) | 1.061 | 10% |
| (1 0 −1) | 1.089 | 2% |
| (011) | 1.117 | under 1% |
| (1 −1 1) | 1.127 | 3% |
| (001) | 1.164 | 2% |
| (1 −1 0) | 1.226 | none |

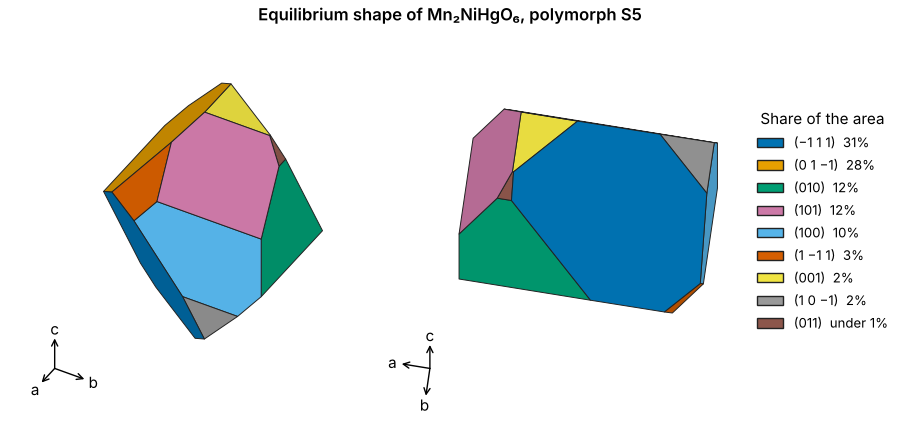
The equilibrium shape by Wulff's construction from PET-OMat's surface energies, seen from two directions. Faces that symmetry makes equal share a colour with their opposites, and the arrows are the cell's edges.

The mean over the area is Σ share × γ = 0.848 J/m², and the faces' spread about it is 18% of that. With the distances in units of γ, the shape has an area of 13.98 and a volume of 3.952, so its shape factor A/V^(2/3) is 5.59, against (36π)^(1/3) = 4.84 for a sphere. The crystal has 12.55 Å³ an atom, so a particle whose volume is that of a cube of side L has a surface energy per atom of 52.92 meV/Å² × 5.59 × 12.55 Å³/L, which is 74 meV for 5 nm, 19 meV for 20 nm and 4 meV for 100 nm.

### Slabs in DFT

The faces (−1 1 1), (0 1 −1) and (001) are calculated in r²SCAN+rVV10+U, in VASP with a 600 eV cutoff. Each run starts from PET-OMat's slab. After each DFT point, the next geometry is the least of PET-OMat's energy with its slope corrected to DFT's forces, within 0.2 Å.

#### The (−1 1 1) face

The slab has 80 atoms in 4 repeats of the crystal, and as cut is 13.5 Å thick between its outermost atoms, with 14.3 Å of vacuum. Its surface cell is 7.624 by 8.674 Å at 88.5°, with an area of 66.11 Å², and its k-mesh is 3×2×1. The cut breaks 4 Mn–O bonds and 2 Ni–O bonds in each surface cell. For speed the projectors are applied in real space, here and in the crystal's run. A symmetry turns one side into the other, so the slab has no dipole. The 40 atoms nearest the middle are held.

The crystal itself is calculated first, in a cell with the same surface vectors and a 3×2×5 mesh, so that errors of the mesh cancel. VASP printed:

```
  FREE ENERGIE OF THE ION-ELECTRON SYSTEM (eV)
  ---------------------------------------------------
  free  energy   TOTEN  =      -279.82738485 eV

  energy  without entropy=     -279.82738485  energy(sigma->0) =     -279.82738485

 POSITION                                       TOTAL-FORCE (eV/Angst)
 -----------------------------------------------------------------------------------
      7.15631      9.14009      2.81618         0.117239     -0.072520     -0.083258
      5.52689      7.93443      0.96244        -0.081531     -0.033684     -0.011098
      4.39036      3.62588      2.81485         0.074973     -0.018350      0.020492
      4.54729      9.23234      2.83362         0.081531      0.033684      0.011098
      2.79469      2.13256      0.96082        -0.039206      0.007625      0.075597
      2.91787      8.02668      0.97989        -0.117239      0.072520      0.083258
      5.45997      4.86982      0.98122        -0.074973      0.018350     -0.020492
      5.32054      2.07727      0.82087         0.019881     -0.015577      0.086817
      7.05565      6.36315      2.83524         0.039206     -0.007625     -0.075597
      7.07030      3.57649      2.85643         0.125353      0.048278     -0.071648
      2.78004      4.91922      0.93964        -0.125353     -0.048278      0.071648
      4.52980      6.41843      2.97520        -0.019881      0.015577     -0.086817
      4.30007      9.35396      1.00229        -0.149072     -0.154809     -0.161267
      4.15775      3.52017      0.95298        -0.055957      0.075274     -0.101497
      5.77411      7.81281      2.79378         0.149072      0.154809      0.161267
      5.69259      4.97554      2.84309         0.055957     -0.075274      0.101497
      4.14430      6.42902      1.01543        -0.043730      0.040019     -0.132549
      5.92988     10.73775      2.78064         0.043730     -0.040019      0.132549
      8.84899      8.58339      1.89803        -0.000000     -0.000000      0.000000
      8.73706      4.24785      1.89803        -0.000000      0.000000      0.000000
 -----------------------------------------------------------------------------------
    total drift:                               -0.000442     -0.001385     -0.000568
```

Its 20 atoms have −279.8274 eV, or −13.99137 eV each, and its largest force is 0.269 eV/Å. Those leftover forces are taken off the slab's, and the work that they do is added back to its energy, so that only the face moves the atoms.

The slab's point 1:

```
       N       E                     dE             d eps       ncg     rms          rms(c)
DAV:   1    -0.111250779316E+04   -0.11125E+04   -0.18484E+01 15210   0.394E+01    0.864E+00
DAV:   2    -0.111176133619E+04    0.74646E+00   -0.21662E+00 12705   0.278E+01    0.374E+00
DAV:   3    -0.111203858809E+04   -0.27725E+00   -0.25742E+00 16320   0.822E+00    0.311E+00
DAV:   4    -0.111209685127E+04   -0.58263E-01   -0.32382E-01 14070   0.621E+00    0.183E+00
DAV:   5    -0.111211691215E+04   -0.20061E-01   -0.19196E-01 16320   0.360E+00    0.103E+00
DAV:   6    -0.111212660054E+04   -0.96884E-02   -0.61805E-02 16260   0.241E+00    0.461E-01
DAV:   7    -0.111212905486E+04   -0.24543E-02   -0.23921E-02 16290   0.118E+00    0.375E-01
DAV:   8    -0.111212965928E+04   -0.60442E-03   -0.63690E-03 16110   0.622E-01    0.359E-01
DAV:   9    -0.111212999175E+04   -0.33247E-03   -0.30310E-03 15285   0.597E-01    0.155E-01
DAV:  10    -0.111213007745E+04   -0.85701E-04   -0.16260E-03 15045   0.343E-01    0.692E-02
DAV:  11    -0.111213006301E+04    0.14440E-04   -0.58185E-04 12285   0.194E-01    0.582E-02
DAV:  12    -0.111213016259E+04   -0.99583E-04   -0.26703E-04 10095   0.127E-01    0.502E-02
DAV:  13    -0.111213038200E+04   -0.21941E-03   -0.10743E-04  8040   0.173E-01    0.226E-02
DAV:  14    -0.111213046803E+04   -0.86032E-04   -0.70034E-05  7425   0.963E-02    0.196E-02
DAV:  15    -0.111213057087E+04   -0.10284E-03   -0.39104E-05  6930   0.997E-02    0.152E-02
DAV:  16    -0.111213063373E+04   -0.62856E-04   -0.80622E-05  7500   0.836E-02    0.136E-02
DAV:  17    -0.111213067598E+04   -0.42252E-04   -0.52183E-05  7095   0.909E-02    0.111E-02
DAV:  18    -0.111213071066E+04   -0.34674E-04   -0.55828E-05  7185   0.964E-02    0.836E-03
DAV:  19    -0.111213073135E+04   -0.20694E-04   -0.15023E-04  7995   0.808E-02
   1 F= -.11121307E+04 E0= -.11121307E+04  d E =-.223409E-56  mag=    32.0000

  FREE ENERGIE OF THE ION-ELECTRON SYSTEM (eV)
  ---------------------------------------------------
  free  energy   TOTEN  =     -1112.13073135 eV

  energy  without entropy=    -1112.13073135  energy(sigma->0) =    -1112.13073135

 POSITION                                       TOTAL-FORCE (eV/Angst)
 -----------------------------------------------------------------------------------
      5.22393      2.05883      7.09775         0.156287     -0.038526      0.134346
      2.72388      4.84246      7.02001         0.048215     -0.198160      0.498312
      2.81149      2.12056      6.99788         0.158966      0.012191      0.632466
      5.37137      7.87890      7.25145         0.015764      0.069028      0.044793
      2.82257      8.05260      7.00812        -0.027700      0.187890      0.427602
      5.30902      4.90092      7.28547        -0.002330     -0.100536      0.043522
      4.35803      3.59812      9.12107        -0.089267     -0.107859     -0.223046
      6.92285      0.43392      9.09028         0.078478     -0.046492     -0.167541
      4.27403      0.56387      9.10172        -0.083727      0.118271     -0.191304
      7.00625      6.36068      9.13982        -0.017835     -0.027667     -0.189395
      7.07248      3.60394      9.13769         0.082821      0.019856     -0.137243
      4.46552      6.41326      9.25368         0.000253      0.002597     -0.027937
      0.98019      4.90918     10.93607        -0.030632     -0.010421      0.075552
      6.06349      7.75112     11.05484        -0.324402      0.009339     -0.257304
      6.07813      4.96446     11.07602        -0.139154     -0.058842     -0.139755
      0.96270      2.09527     11.07765        -0.114671     -0.051358      0.006240
      5.97747      2.18752     11.09509        -0.154882      0.029437     -0.278566
      1.11963      7.70173     11.09642        -0.113408      0.025440      0.008391
      7.67381      6.45779     12.93005         0.074808     -0.025710     -0.012695
      2.59213      3.30093     12.93138         0.141512     -0.069526     -0.093832
      7.60689      3.39318     12.94883         0.059654      0.029547     -0.024441
      2.49146      0.52398     12.95045         0.040668      0.003366     -0.085216
      2.72995      6.40839     12.97163         0.121739      0.043069     -0.069531
      7.58940      0.57927     13.09040        -0.020451      0.028394     -0.088165
      4.26364      7.74108     14.73213         0.020451     -0.028394      0.088165
      1.49930      1.91196     14.85091        -0.121739     -0.043069      0.069531
      1.73779      7.79637     14.87209        -0.040668     -0.003366      0.085216
      4.24615      4.92717     14.87371        -0.059654     -0.029547      0.024441
      1.63713      5.01942     14.89116        -0.141512      0.069526      0.093832
      4.17923      1.86257     14.89249        -0.074808      0.025710      0.012695
      3.10962      0.61863     16.72612         0.113408     -0.025440     -0.008391
      5.87557      6.13283     16.72745         0.154882     -0.029437      0.278566
      3.26655      6.22509     16.74489         0.114671      0.051358     -0.006240
      5.77491      3.35589     16.74651         0.139154      0.058842      0.139755
      5.78955      0.56923     16.76770         0.324402     -0.009339      0.257304
      3.24906      3.41118     16.88647         0.030632      0.010421     -0.075552
      7.38752      1.90709     18.56886        -0.000253     -0.002597      0.027937
      4.78056      4.71641     18.68484        -0.082821     -0.019856      0.137243
      4.84679      1.95967     18.68271         0.017835      0.027667      0.189395
      7.57901      7.75649     18.72082         0.083727     -0.118271      0.191304
      4.93019      7.88643     18.73225        -0.078478      0.046492      0.167541
      7.49501      4.72223     18.70146         0.089267      0.107859      0.223046
      6.54402      3.41944     20.53707         0.002330      0.100536     -0.043522
      1.40668      0.26775     20.81442         0.027700     -0.187890     -0.427602
      6.48167      0.44145     20.57109        -0.015764     -0.069028     -0.044793
      1.41776      6.19979     20.82465        -0.158966     -0.012191     -0.632466
      1.50537      3.47790     20.80252        -0.048215      0.198160     -0.498312
      6.62912      6.26152     20.72479        -0.156287      0.038526     -0.134346
      4.03518      3.48211      7.29816        -0.141674      0.214568      0.183165
      3.94927      0.70155      7.29341        -0.108944     -0.216051      0.095773
      5.72314      7.79725      9.06769         0.168638      0.027692      0.097099
      5.65293      4.98192      9.12793         0.132025      0.067993      0.040827
      7.44119      6.35207     11.06818        -0.229791      0.048948     -0.291184
      7.35968      3.51480     11.11749        -0.114002      0.076698     -0.574518
      1.20992      1.97365     12.90898         0.140959      0.118144      0.145717
      1.35225      7.80744     12.95829         0.059872     -0.073024      0.049167
      2.87700      0.51291     14.86424        -0.059872      0.073024     -0.049167
      3.01933      6.34670     14.91356        -0.140959     -0.118144     -0.145717
      4.49337      4.80556     16.70505         0.114002     -0.076698      0.574518
      4.41185      1.96828     16.75436         0.229791     -0.048948      0.291184
      6.20011      3.33843     18.69460        -0.132025     -0.067993     -0.040827
      6.12990      0.52310     18.75485        -0.168638     -0.027692     -0.097099
      0.27998      7.61880     20.52913         0.108944      0.216051     -0.095773
      0.19407      4.83824     20.52438         0.141674     -0.214568     -0.183165
      3.93847      6.41488      7.28013        -0.047081      0.041701      0.029658
      5.71476      2.05575      9.05079         0.033517     -0.039102      0.170215
      7.20390      0.58986     11.13063        -0.044830     -0.084820     -0.475684
      1.36569      4.89859     12.89584         0.037255     -0.026225      0.091129
      2.86356      3.42176     14.92670        -0.037255      0.026225     -0.091129
      4.64914      7.73049     16.69191         0.044830      0.084820      0.475684
      6.13828      6.26460     18.77174        -0.033517      0.039102     -0.170215
      0.29079      1.90548     20.54241         0.047081     -0.041701     -0.029658
      1.17118      8.56257      8.03547         0.015426      0.034981      0.019785
      1.09741      4.26951      8.08154         0.026182     -0.042827     -0.022723
      4.28480      2.74422     12.01324         0.012436     -0.003188      0.018634
      4.39672      7.07976     12.01324         0.060935      0.001773     -0.004201
      7.56824      5.57613     15.80930        -0.012436      0.003188     -0.018634
      7.45632      1.24060     15.80930        -0.060935     -0.001773      0.004201
      3.28191      8.42885     19.78707        -0.015426     -0.034981     -0.019785
      3.13184      4.05084     19.74100        -0.026182      0.042827      0.022723
 -----------------------------------------------------------------------------------
    total drift:                               -0.000006     -0.000123      0.004556
```

The slab's point 2:

```
       N       E                     dE             d eps       ncg     rms          rms(c)
DAV:   1    -0.987434462991E+03   -0.98743E+03   -0.29921E+03 13380   0.658E+02    0.646E+01
DAV:   2    -0.109941833221E+04   -0.11198E+03   -0.11271E+03 16215   0.167E+02    0.115E+01
DAV:   3    -0.111050596747E+04   -0.11088E+02   -0.11114E+02 16110   0.853E+01    0.101E+01
DAV:   4    -0.111221623719E+04   -0.17103E+01   -0.18786E+01 16230   0.313E+01    0.936E+00
DAV:   5    -0.111247145382E+04   -0.25522E+00   -0.44959E+00 16260   0.161E+01    0.769E+00
DAV:   6    -0.111242434349E+04    0.47110E-01   -0.12649E+00 16170   0.935E+00    0.534E+00
DAV:   7    -0.111242898702E+04   -0.46435E-02   -0.88470E-01 15855   0.611E+00    0.157E+00
DAV:   8    -0.111247257700E+04   -0.43590E-01   -0.33401E-01 16200   0.411E+00    0.871E-01
DAV:   9    -0.111247981900E+04   -0.72420E-02   -0.77789E-02 16290   0.208E+00    0.769E-01
DAV:  10    -0.111248103484E+04   -0.12158E-02   -0.25482E-02 16185   0.143E+00    0.492E-01
DAV:  11    -0.111248440533E+04   -0.33705E-02   -0.20054E-02 16320   0.110E+00    0.186E-01
DAV:  12    -0.111248466322E+04   -0.25789E-03   -0.64431E-03 15405   0.774E-01    0.126E-01
DAV:  13    -0.111248540121E+04   -0.73798E-03   -0.21682E-03 15735   0.308E-01    0.101E-01
DAV:  14    -0.111248591998E+04   -0.51877E-03   -0.74201E-04 13680   0.220E-01    0.770E-02
DAV:  15    -0.111248649892E+04   -0.57894E-03   -0.32690E-04 10380   0.189E-01    0.475E-02
DAV:  16    -0.111248712084E+04   -0.62192E-03   -0.23611E-04  9975   0.186E-01    0.345E-02
DAV:  17    -0.111248749113E+04   -0.37029E-03   -0.21167E-04 10125   0.135E-01    0.330E-02
DAV:  18    -0.111248824299E+04   -0.75186E-03   -0.24961E-04  8955   0.244E-01    0.280E-02
DAV:  19    -0.111248846774E+04   -0.22475E-03   -0.39488E-04 11700   0.188E-01    0.218E-02
DAV:  20    -0.111248847374E+04   -0.60000E-05   -0.87019E-05  8475   0.920E-02
   1 F= -.11124885E+04 E0= -.11124885E+04  d E =-.874801E-31  mag=    32.0000

  FREE ENERGIE OF THE ION-ELECTRON SYSTEM (eV)
  ---------------------------------------------------
  free  energy   TOTEN  =     -1112.48847374 eV

  energy  without entropy=    -1112.48847374  energy(sigma->0) =    -1112.48847374
```

The slab's point 3, which is its lowest:

```
       N       E                     dE             d eps       ncg     rms          rms(c)
DAV:   1    -0.107617712302E+04   -0.10762E+04   -0.94377E+02 11925   0.256E+02    0.170E+01
DAV:   2    -0.110950757981E+04   -0.33330E+02   -0.31460E+02 15840   0.815E+01    0.532E+00
DAV:   3    -0.111229170211E+04   -0.27841E+01   -0.29979E+01 16005   0.398E+01    0.467E+00
DAV:   4    -0.111259844354E+04   -0.30674E+00   -0.47992E+00 15900   0.146E+01    0.386E+00
DAV:   5    -0.111254532740E+04    0.53116E-01   -0.12269E+00 16110   0.827E+00    0.228E+00
DAV:   6    -0.111256635443E+04   -0.21027E-01   -0.46953E-01 16320   0.414E+00    0.171E+00
DAV:   7    -0.111256184876E+04    0.45057E-02   -0.20048E-01 15915   0.282E+00    0.725E-01
DAV:   8    -0.111257179916E+04   -0.99504E-02   -0.79429E-02 16200   0.155E+00    0.487E-01
DAV:   9    -0.111257494824E+04   -0.31491E-02   -0.24535E-02 16320   0.124E+00    0.351E-01
DAV:  10    -0.111257636605E+04   -0.14178E-02   -0.11079E-02 15915   0.732E-01    0.143E-01
DAV:  11    -0.111257681802E+04   -0.45197E-03   -0.39079E-03 16140   0.418E-01    0.996E-02
DAV:  12    -0.111257702963E+04   -0.21161E-03   -0.14939E-03 14760   0.211E-01    0.695E-02
DAV:  13    -0.111257714657E+04   -0.11694E-03   -0.55410E-04 11370   0.175E-01    0.430E-02
DAV:  14    -0.111257731177E+04   -0.16520E-03   -0.33321E-04 11040   0.123E-01    0.246E-02
DAV:  15    -0.111257742600E+04   -0.11423E-03   -0.12085E-04  8295   0.104E-01    0.169E-02
DAV:  16    -0.111257749209E+04   -0.66084E-04   -0.51689E-05  6855   0.712E-02    0.129E-02
DAV:  17    -0.111257759333E+04   -0.10125E-03   -0.52492E-05  7110   0.787E-02    0.110E-02
DAV:  18    -0.111257770361E+04   -0.11028E-03   -0.88064E-05  7590   0.710E-02    0.985E-03
DAV:  19    -0.111257776142E+04   -0.57804E-04   -0.47558E-05  7170   0.721E-02    0.640E-03
DAV:  20    -0.111257777424E+04   -0.12825E-04   -0.50379E-05  6915   0.600E-02
   1 F= -.11125778E+04 E0= -.11125778E+04  d E =-.360522E-22  mag=    32.0000

  FREE ENERGIE OF THE ION-ELECTRON SYSTEM (eV)
  ---------------------------------------------------
  free  energy   TOTEN  =     -1112.57777424 eV

  energy  without entropy=    -1112.57777424  energy(sigma->0) =    -1112.57777424

 POSITION                                       TOTAL-FORCE (eV/Angst)
 -----------------------------------------------------------------------------------
      5.19502      2.06523      7.15518         0.044202     -0.023631      0.078936
      2.75589      4.84667      7.19139        -0.124649     -0.058088      0.094326
      2.77350      2.12808      7.39788         0.005991      0.006364      0.019052
      5.37967      7.90543      7.30382        -0.070982     -0.034836     -0.015390
      2.85050      8.06067      7.17648        -0.118862      0.087320      0.102168
      5.31481      4.88484      7.33787        -0.064688      0.017621     -0.024255
      4.36935      3.61107      9.22214         0.066202     -0.015512      0.003660
      6.90813      0.44852      9.11370         0.118573     -0.069516     -0.078492
      4.28660      0.55656      9.20845         0.075789      0.028844     -0.003020
      7.01891      6.36131      9.13968         0.040176     -0.004677     -0.064686
      7.05760      3.59281      9.15475         0.127514      0.046150     -0.070137
      4.48341      6.41414      9.31592        -0.010904      0.015231     -0.080301
      0.98019      4.90918     10.93607        -0.020390     -0.005680      0.068520
      6.06349      7.75112     11.05484        -0.147833     -0.047641      0.024006
      6.07813      4.96446     11.07602        -0.007093      0.008835      0.120560
      0.96270      2.09527     11.07765        -0.108822     -0.040702     -0.005723
      5.97747      2.18752     11.09509        -0.059239      0.037277      0.024068
      1.11963      7.70173     11.09642        -0.103648      0.017424     -0.026380
      7.67381      6.45779     12.93005         0.069905     -0.025803     -0.025279
      2.59213      3.30093     12.93138         0.125437     -0.070834     -0.082694
      7.60689      3.39318     12.94883         0.070452      0.032533     -0.012636
      2.49146      0.52398     12.95045         0.041581     -0.004598     -0.075939
      2.72995      6.40839     12.97163         0.110598      0.045587     -0.059289
      7.58940      0.57927     13.09040        -0.015195      0.017833     -0.091495
      4.26364      7.74108     14.73213         0.015195     -0.017833      0.091495
      1.49930      1.91196     14.85091        -0.110598     -0.045587      0.059289
      1.73779      7.79637     14.87209        -0.041581      0.004598      0.075939
      4.24615      4.92717     14.87371        -0.070452     -0.032533      0.012636
      1.63713      5.01942     14.89116        -0.125437      0.070834      0.082694
      4.17923      1.86257     14.89249        -0.069905      0.025803      0.025279
      3.10962      0.61863     16.72612         0.103648     -0.017424      0.026380
      5.87557      6.13283     16.72745         0.059239     -0.037277     -0.024068
      3.26655      6.22509     16.74489         0.108822      0.040702      0.005723
      5.77491      3.35589     16.74651         0.007093     -0.008835     -0.120560
      5.78955      0.56923     16.76770         0.147833      0.047641     -0.024006
      3.24906      3.41118     16.88647         0.020390      0.005680     -0.068520
      7.36963      1.90621     18.50662         0.010904     -0.015231      0.080301
      4.79544      4.72754     18.66779        -0.127514     -0.046150      0.070137
      4.83413      1.95904     18.68286        -0.040176      0.004677      0.064686
      7.56644      7.76379     18.61408        -0.075789     -0.028844      0.003020
      4.94491      7.87183     18.70884        -0.118573      0.069516      0.078492
      7.48369      4.70928     18.60040        -0.066202      0.015512     -0.003660
      6.53823      3.43551     20.48467         0.064688     -0.017621      0.024255
      1.37875      0.25968     20.64605         0.118862     -0.087320     -0.102168
      6.47337      0.41493     20.51872         0.070982      0.034836      0.015390
      1.45575      6.19227     20.42465        -0.005991     -0.006364     -0.019052
      1.47336      3.47368     20.63115         0.124649      0.058088     -0.094326
      6.65802      6.25512     20.66735        -0.044202      0.023631     -0.078936
      4.02298      3.48930      7.44100        -0.054435      0.042736     -0.044135
      3.94237      0.70975      7.43679        -0.148543     -0.119150     -0.116190
      5.73796      7.79418      9.10238         0.133109      0.159560      0.170305
      5.66861      4.98927      9.16007         0.047208     -0.088278      0.111225
      7.44119      6.35207     11.06818        -0.137963      0.075003     -0.168234
      7.35968      3.51480     11.11749        -0.142851     -0.038269     -0.384549
      1.20992      1.97365     12.90898         0.146680      0.137683      0.156423
      1.35225      7.80744     12.95829         0.072306     -0.064995      0.089426
      2.87700      0.51291     14.86424        -0.072306      0.064995     -0.089426
      3.01933      6.34670     14.91356        -0.146680     -0.137683     -0.156423
      4.49337      4.80556     16.70505         0.142851      0.038269      0.384549
      4.41185      1.96828     16.75436         0.137963     -0.075003      0.168234
      6.18443      3.33109     18.66247        -0.047208      0.088278     -0.111225
      6.11508      0.52618     18.72016        -0.133109     -0.159560     -0.170305
      0.28688      7.61061     20.38575         0.148543      0.119150      0.116190
      0.20627      4.83105     20.38153         0.054435     -0.042736      0.044135
      3.95996      6.42253      7.37024        -0.046547      0.041069     -0.131483
      5.71110      2.05825      9.09398         0.035357     -0.040232      0.185571
      7.20390      0.58986     11.13063        -0.053337     -0.037204     -0.290482
      1.36569      4.89859     12.89584         0.045493     -0.033601      0.111946
      2.86356      3.42176     14.92670        -0.045493      0.033601     -0.111946
      4.64914      7.73049     16.69191         0.053337      0.037204      0.290482
      6.14194      6.26210     18.72855        -0.035357      0.040232     -0.185571
      0.26929      1.89782     20.45230         0.046547     -0.041069      0.131483
      1.18577      8.58163      8.14238        -0.024191      0.000780      0.000217
      1.10142      4.25018      8.16288        -0.013693      0.005500      0.014275
      4.28480      2.74422     12.01324        -0.022736     -0.000674      0.032511
      4.39672      7.07976     12.01324         0.007884     -0.004587      0.026030
      7.56824      5.57613     15.80930         0.022736      0.000674     -0.032511
      7.45632      1.24060     15.80930        -0.007884      0.004587     -0.026030
      3.26733      8.40978     19.68016         0.024191     -0.000780     -0.000217
      3.12784      4.07018     19.65966         0.013693     -0.005500     -0.014275
 -----------------------------------------------------------------------------------
    total drift:                               -0.000599      0.000243      0.007491

 magnetization (x)

# of ion       s       p       d       f       tot
--------------------------------------------------
    1       -0.000  -0.043   0.003   0.000  -0.040
    2       -0.002  -0.035   0.001   0.000  -0.036
    3        0.002  -0.003   0.004   0.000   0.003
    4       -0.000  -0.032   0.003   0.000  -0.030
    5       -0.002  -0.039   0.001   0.000  -0.041
    6       -0.000  -0.038   0.003   0.000  -0.036
    7       -0.002  -0.116   0.003   0.000  -0.115
    8       -0.009  -0.056   0.000   0.000  -0.065
    9       -0.002  -0.114   0.004   0.000  -0.112
   10        0.002  -0.032   0.003   0.000  -0.027
   11       -0.005  -0.050   0.001   0.000  -0.053
   12       -0.003  -0.083   0.003   0.000  -0.083
   13       -0.002  -0.062   0.003   0.000  -0.061
   14       -0.005  -0.047   0.001   0.000  -0.051
   15        0.002  -0.035   0.003   0.000  -0.030
   16       -0.002  -0.051   0.003   0.000  -0.050
   17       -0.010  -0.063   0.000   0.000  -0.072
   18       -0.001  -0.056   0.003   0.000  -0.055
   19       -0.002  -0.061   0.003   0.000  -0.060
   20       -0.010  -0.060   0.000   0.000  -0.069
   21       -0.002  -0.055   0.003   0.000  -0.053
   22        0.002  -0.033   0.003   0.000  -0.028
   23       -0.005  -0.046   0.002   0.000  -0.050
   24       -0.002  -0.063   0.003   0.000  -0.062
   25       -0.002  -0.063   0.003   0.000  -0.062
   26       -0.005  -0.046   0.002   0.000  -0.050
   27        0.002  -0.033   0.003   0.000  -0.028
   28       -0.002  -0.055   0.003   0.000  -0.053
   29       -0.010  -0.060   0.000   0.000  -0.069
   30       -0.002  -0.061   0.003   0.000  -0.060
   31       -0.001  -0.056   0.003   0.000  -0.055
   32       -0.010  -0.063   0.000   0.000  -0.072
   33       -0.002  -0.051   0.003   0.000  -0.050
   34        0.002  -0.035   0.003   0.000  -0.030
   35       -0.005  -0.047   0.001   0.000  -0.051
   36       -0.002  -0.062   0.003   0.000  -0.061
   37       -0.003  -0.083   0.003   0.000  -0.083
   38       -0.005  -0.050   0.001   0.000  -0.053
   39        0.002  -0.032   0.003   0.000  -0.027
   40       -0.002  -0.114   0.004   0.000  -0.112
   41       -0.009  -0.056   0.000   0.000  -0.065
   42       -0.002  -0.116   0.003   0.000  -0.115
   43       -0.000  -0.038   0.003   0.000  -0.036
   44       -0.002  -0.039   0.001   0.000  -0.041
   45       -0.000  -0.032   0.003   0.000  -0.030
   46        0.002  -0.003   0.004   0.000   0.003
   47       -0.002  -0.035   0.001   0.000  -0.036
   48       -0.000  -0.043   0.003   0.000  -0.040
   49        0.021   0.018   2.907  -0.000   2.946
   50        0.021   0.018   2.901  -0.000   2.939
   51        0.019   0.022   2.876   0.000   2.917
   52        0.020   0.023   2.894   0.001   2.938
   53        0.020   0.023   2.907   0.001   2.951
   54        0.019   0.022   2.887   0.000   2.928
   55        0.019   0.022   2.880   0.000   2.922
   56        0.020   0.023   2.898   0.001   2.942
   57        0.020   0.023   2.898   0.001   2.942
   58        0.019   0.022   2.880   0.000   2.922
   59        0.019   0.022   2.887   0.000   2.928
   60        0.020   0.023   2.907   0.001   2.951
   61        0.020   0.023   2.894   0.001   2.938
   62        0.019   0.022   2.876   0.000   2.917
   63        0.021   0.018   2.901  -0.000   2.939
   64        0.021   0.018   2.907  -0.000   2.946
   65       -0.000  -0.006  -1.717   0.000  -1.723
   66        0.002  -0.001  -1.719   0.000  -1.718
   67        0.002  -0.001  -1.717   0.000  -1.716
   68        0.002  -0.001  -1.715   0.000  -1.714
   69        0.002  -0.001  -1.715   0.000  -1.714
   70        0.002  -0.001  -1.717   0.000  -1.716
   71        0.002  -0.001  -1.719   0.000  -1.718
   72       -0.000  -0.006  -1.717   0.000  -1.723
   73        0.004   0.002  -0.004   0.000   0.001
   74        0.004   0.002  -0.003   0.000   0.003
   75       -0.003  -0.001  -0.007  -0.000  -0.010
   76       -0.001   0.001  -0.002   0.000  -0.003
   77       -0.003  -0.001  -0.007  -0.000  -0.010
   78       -0.001   0.001  -0.002   0.000  -0.003
   79        0.004   0.002  -0.004   0.000   0.001
   80        0.004   0.002  -0.003   0.000   0.003
--------------------------------------------------
tot          0.219  -2.212  32.646   0.007  30.660
```

The whole job in r²SCAN+rVV10+U, with the crystal's run, took 99 minutes on a machine with 60 CPU cores. For each point the relaxation's driver returned the following. Its force is the largest on a free atom, after the crystal's are taken off.

| Point | Energy (eV) | Work added back (eV) | Largest force (eV/Å) | Surface energy (J/m²) | Expected further fall (J/m²) | Electronic cycles |
| --- | --- | --- | --- | --- | --- | --- |
| 1 | −1112.1307 | 0.0001 | 0.620 | 0.8700 | 0.0481 | 19 |
| 2 | −1112.4885 | −0.0209 | 0.275 | 0.8241 | 0.0088 | 20 |
| 3 | −1112.5778 | 0.0136 | 0.066 | 0.8174 | 0.0005 | 20 |

At the lowest point, γ = (E_slab + W − N e_crystal)/2A = (−1112.5778 + (0.0136) − 80 × (−13.99137))/(2 × 66.11) = 0.05102 eV/Å², or 0.817 J/m². PET-OMat gave 0.704. The largest force on a held atom is 0.41 eV/Å. The relaxation ends here, since a further step is expected to gain under 0.004 J/m².

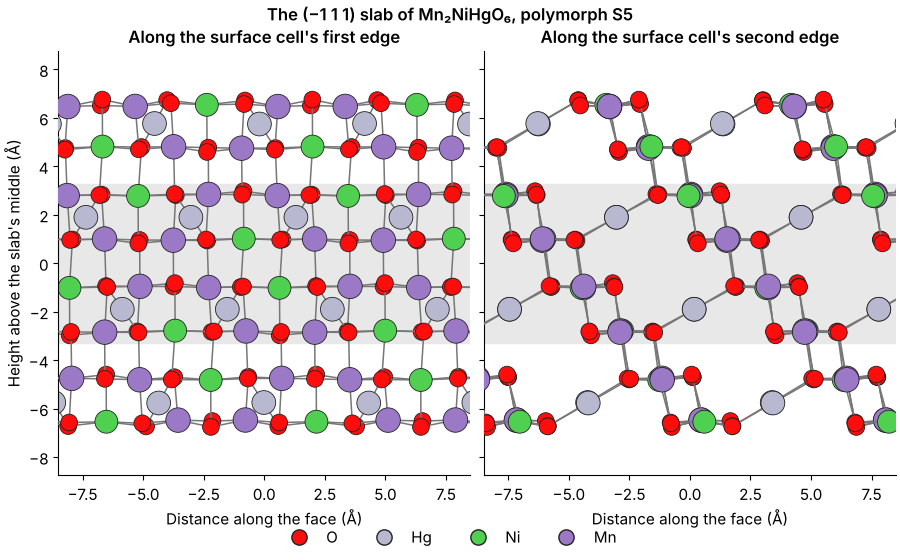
The (−1 1 1) slab at its lowest point in DFT, seen edge on from two directions, with vacuum above and below. The grey band spans the atoms that were held where the crystal has them.

To test the thickness, the same cut is relaxed in PET-OMat with more repeats and a deeper skin of free atoms, in the cut's own symmetry. It returned:

| Atoms | Thickness (Å) | Energy (eV) | Crystal's energy per atom (eV) | γ (J/m²) |
| --- | --- | --- | --- | --- |
| 80 | 13.54 | −473.6617 | −5.993393 | 0.7040 |
| 100 | 17.34 | −593.5298 | −5.993393 | 0.7040 |

Once relaxed it has O, Ni and Mn outermost. The atom that moved most is Mn 64, by 0.22 Å. The atoms are numbered in the order of VASP's output. In the table x and y lie in the face and z is the height above the slab's middle, all in Å. The move is from the atom's place in the crystal, and a positive outward move is away from the middle. Neighbours are counted out to the bonds' cutoffs.

| Atom | x | y | z | Move | Outward | Neighbours in the crystal, as cut and relaxed |
| --- | --- | --- | --- | --- | --- | --- |
| O 1 | 5.195 | 2.065 | −6.756 | 0.127 | −0.015 | 3, 3, 3 |
| O 2 | 2.756 | 4.847 | −6.720 | 0.102 | +0.067 | 4, 3, 3 |
| O 3 | 2.773 | 2.128 | −6.513 | 0.120 | −0.118 | 3, 2, 2 |
| O 4 | 5.380 | 7.905 | −6.607 | 0.152 | −0.022 | 3, 3, 3 |
| O 5 | 2.850 | 8.061 | −6.735 | 0.144 | +0.123 | 4, 3, 3 |
| O 6 | 5.315 | 4.885 | −6.573 | 0.151 | −0.038 | 3, 3, 3 |
| O 7 | 4.369 | 3.611 | −4.689 | 0.092 | −0.088 | 3, 3, 3 |
| O 8 | 6.908 | 0.449 | −4.798 | 0.038 | +0.022 | 4, 4, 4 |
| O 9 | 4.287 | 0.557 | −4.703 | 0.067 | −0.056 | 3, 3, 3 |
| O 10 | 7.019 | 6.361 | −4.772 | 0.040 | +0.015 | 3, 3, 3 |
| O 11 | 7.058 | 3.593 | −4.757 | 0.029 | +0.021 | 4, 4, 4 |
| O 12 | 4.483 | 6.414 | −4.595 | 0.051 | −0.022 | 3, 3, 3 |
| O 13 | 0.980 | 4.909 | −2.975 | held |  | 3, 3, 3 |
| O 14 | 6.063 | 7.751 | −2.856 | held |  | 4, 4, 4 |
| O 15 | 6.078 | 4.964 | −2.835 | held |  | 3, 3, 3 |
| O 16 | 0.963 | 2.095 | −2.834 | held |  | 3, 3, 3 |
| O 17 | 5.977 | 2.188 | −2.816 | held |  | 4, 4, 4 |
| O 18 | 1.120 | 7.702 | −2.815 | held |  | 3, 3, 3 |
| O 19 | 7.674 | 6.458 | −0.981 | held |  | 3, 3, 3 |
| O 20 | 2.592 | 3.301 | −0.980 | held |  | 4, 4, 4 |
| O 21 | 7.607 | 3.393 | −0.962 | held |  | 3, 3, 3 |
| O 22 | 2.491 | 0.524 | −0.961 | held |  | 3, 3, 3 |
| O 23 | 2.730 | 6.408 | −0.940 | held |  | 4, 4, 4 |
| O 24 | 7.589 | 0.579 | −0.821 | held |  | 3, 3, 3 |
| O 25 | 4.264 | 7.741 | 0.821 | held |  | 3, 3, 3 |
| O 26 | 1.499 | 1.912 | 0.940 | held |  | 4, 4, 4 |
| O 27 | 1.738 | 7.796 | 0.961 | held |  | 3, 3, 3 |
| O 28 | 4.246 | 4.927 | 0.962 | held |  | 3, 3, 3 |
| O 29 | 1.637 | 5.019 | 0.980 | held |  | 4, 4, 4 |
| O 30 | 4.179 | 1.863 | 0.981 | held |  | 3, 3, 3 |
| O 31 | 3.110 | 0.619 | 2.815 | held |  | 3, 3, 3 |
| O 32 | 5.876 | 6.133 | 2.816 | held |  | 4, 4, 4 |
| O 33 | 3.267 | 6.225 | 2.834 | held |  | 3, 3, 3 |
| O 34 | 5.775 | 3.356 | 2.835 | held |  | 3, 3, 3 |
| O 35 | 5.790 | 0.569 | 2.856 | held |  | 4, 4, 4 |
| O 36 | 3.249 | 3.411 | 2.975 | held |  | 3, 3, 3 |
| O 37 | 7.370 | 1.906 | 4.595 | 0.051 | −0.022 | 3, 3, 3 |
| O 38 | 4.795 | 4.728 | 4.757 | 0.029 | +0.021 | 4, 4, 4 |
| O 39 | 4.834 | 1.959 | 4.772 | 0.040 | +0.015 | 3, 3, 3 |
| O 40 | 7.566 | 7.764 | 4.703 | 0.067 | −0.056 | 3, 3, 3 |
| O 41 | 4.945 | 7.872 | 4.798 | 0.038 | +0.022 | 4, 4, 4 |
| O 42 | 7.484 | 4.709 | 4.689 | 0.092 | −0.088 | 3, 3, 3 |
| O 43 | 6.538 | 3.436 | 6.573 | 0.151 | −0.038 | 3, 3, 3 |
| O 44 | 1.379 | 0.260 | 6.735 | 0.144 | +0.123 | 4, 3, 3 |
| O 45 | 6.473 | 0.415 | 6.607 | 0.152 | −0.022 | 3, 3, 3 |
| O 46 | 1.456 | 6.192 | 6.513 | 0.120 | −0.118 | 3, 2, 2 |
| O 47 | 1.473 | 3.474 | 6.720 | 0.102 | +0.067 | 4, 3, 3 |
| O 48 | 6.658 | 6.255 | 6.756 | 0.127 | −0.015 | 3, 3, 3 |
| Mn 49 | 4.023 | 3.489 | −6.470 | 0.218 | −0.169 | 6, 5, 5 |
| Mn 50 | 3.942 | 0.710 | −6.474 | 0.179 | −0.115 | 6, 5, 5 |
| Mn 51 | 5.738 | 7.794 | −4.809 | 0.042 | +0.011 | 6, 6, 6 |
| Mn 52 | 5.669 | 4.989 | −4.751 | 0.028 | +0.002 | 6, 6, 6 |
| Mn 53 | 7.441 | 6.352 | −2.843 | held |  | 6, 6, 6 |
| Mn 54 | 7.360 | 3.515 | −2.794 | held |  | 6, 6, 6 |
| Mn 55 | 1.210 | 1.974 | −1.002 | held |  | 6, 6, 6 |
| Mn 56 | 1.352 | 7.807 | −0.953 | held |  | 6, 6, 6 |
| Mn 57 | 2.877 | 0.513 | 0.953 | held |  | 6, 6, 6 |
| Mn 58 | 3.019 | 6.347 | 1.002 | held |  | 6, 6, 6 |
| Mn 59 | 4.493 | 4.806 | 2.794 | held |  | 6, 6, 6 |
| Mn 60 | 4.412 | 1.968 | 2.843 | held |  | 6, 6, 6 |
| Mn 61 | 6.184 | 3.331 | 4.751 | 0.028 | +0.002 | 6, 6, 6 |
| Mn 62 | 6.115 | 0.526 | 4.809 | 0.042 | +0.011 | 6, 6, 6 |
| Mn 63 | 7.911 | 7.611 | 6.474 | 0.179 | −0.115 | 6, 5, 5 |
| Mn 64 | 7.830 | 4.831 | 6.470 | 0.218 | −0.169 | 6, 5, 5 |
| Ni 65 | 3.960 | 6.423 | −6.541 | 0.188 | −0.036 | 6, 5, 5 |
| Ni 66 | 5.711 | 2.058 | −4.817 | 0.011 | +0.006 | 6, 6, 6 |
| Ni 67 | 7.204 | 0.590 | −2.781 | held |  | 6, 6, 6 |
| Ni 68 | 1.366 | 4.899 | −1.015 | held |  | 6, 6, 6 |
| Ni 69 | 2.864 | 3.422 | 1.015 | held |  | 6, 6, 6 |
| Ni 70 | 4.649 | 7.730 | 2.781 | held |  | 6, 6, 6 |
| Ni 71 | 6.142 | 6.262 | 4.817 | 0.011 | +0.006 | 6, 6, 6 |
| Ni 72 | 0.269 | 1.898 | 6.541 | 0.188 | −0.036 | 6, 5, 5 |
| Hg 73 | 1.186 | 8.582 | −5.769 | 0.085 | +0.075 | 2, 2, 2 |
| Hg 74 | 1.101 | 4.250 | −5.748 | 0.056 | +0.054 | 2, 2, 2 |
| Hg 75 | 4.285 | 2.744 | −1.898 | held |  | 2, 2, 2 |
| Hg 76 | 4.397 | 7.080 | −1.898 | held |  | 2, 2, 2 |
| Hg 77 | 7.568 | 5.576 | 1.898 | held |  | 2, 2, 2 |
| Hg 78 | 7.456 | 1.241 | 1.898 | held |  | 2, 2, 2 |
| Hg 79 | 3.267 | 8.410 | 5.769 | 0.085 | +0.075 | 2, 2, 2 |
| Hg 80 | 3.128 | 4.070 | 5.748 | 0.056 | +0.054 | 2, 2, 2 |

These are the cut slab's bonds that have an atom within 2 Å of the outermost ones, with the same pairs of atoms after relaxing.

| Bond | Count | Mean and range as cut (Å) | Relaxed (Å) |
| --- | --- | --- | --- |
| Hg–O | 8 | 2.021 (2.00 to 2.04) | 2.016 (1.99 to 2.05) |
| Mn–O | 42 | 1.910 (1.85 to 1.96) | 1.894 (1.81 to 1.99) |
| Ni–O | 24 | 2.025 (2.00 to 2.04) | 2.029 (1.99 to 2.07) |

The surface stress f is the face's pull on the crystal along it. VASP printed these stresses for the slab's lowest point and then for the crystal, where a negative one is tension. x and y are those of the coordinates above, in which the surface cell's edges are (7.624, 0.000) and (0.224, 8.671) Å.

```
  Direction    XX          YY          ZZ          XY          YZ          ZX
  in kB      -8.10289    -4.24052    -4.31127    -0.91550     0.19489     4.66931

  Direction    XX          YY          ZZ          XY          YZ          ZX
  in kB      -6.10180     6.57392     0.32895     0.24786     0.50682    11.08991
```

With the slab's cell of 1839.2 Å³, and the 1003.8 Å³ that its atoms fill in the crystal, f = −0.01 (σ_slab V_slab − σ_crystal V_crystal)/2A in N/m. So f_xx = −0.01 × (−8.103 × 1839.2 − (−6.102) × 1003.8)/(2 × 66.11) = 0.66 N/m, and likewise f_yy = 1.09 and f_xy = 0.15. Its principal values are 0.62 and 1.13 N/m. A positive value means that the face would shrink, and each is the mean of the slab's two sides.

At point 2, one step from the lowest, the slab's stress was:

```
  Direction    XX          YY          ZZ          XY          YZ          ZX
  in kB     -10.36564    -5.16994    -6.74371    -0.84111     0.11545     4.74998
```

That step changes a principal value by at most 0.30 N/m.

The error bar of this face's principal stresses, in N/m, is 0.299 for the last step. It leaves out the mesh, the thickness and the held atoms.

By Tersoff and Hamann's rule, an STM's current follows the density of the states between the Fermi level and the bias, at the tip. The tip is set to follow the density that those states have on average 2.5 Å above the outermost atom, or 8 times their largest near 5 Å if that is more. From VASP's partial densities the program returned:

| States | Window on the slab's zero (eV) | Levels in it | Density followed (e/Å³) | Lowest and highest tip (Å) | Corrugation (Å) |
| --- | --- | --- | --- | --- | --- |
| filled | −1.59 to −1.08 | 47 | 6.49e−05 | −1.62 and 2.64 | 4.26 |
| empty | 0.44 to 0.95 | 18 | 5.64e−05 | −0.36 and 3.05 | at least 3.41 |

The tip is kept between −2.0 and 5 Å. An image that rests on few levels depends on the k-mesh. A crystal with a gap would have to be doped, or be a thin film on a conductor, to be imaged.

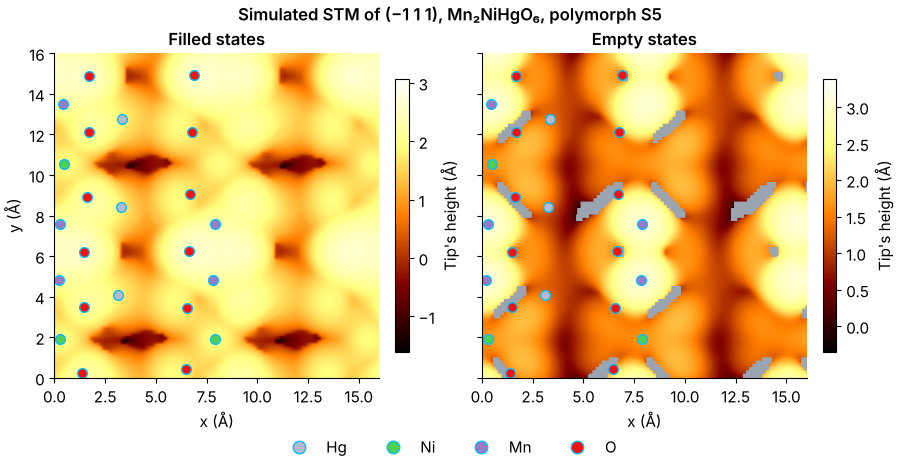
The (−1 1 1) slab's upper side in a simulated constant-current STM, from its filled and empty states within 0.5 eV of the gap. Heights are from the outermost atom, and the atoms within 1.2 Å of that are marked in the left half. In the grey areas the tip came within 1.5 Å of an atom, or within 0.15 Å of its lowest allowed height, before it reached that current, and gaps of under about 1 Å between such areas are grey too.

#### The (0 1 −1) face

The slab has 60 atoms in 3 repeats of the crystal, and as cut is 15.2 Å thick between its outermost atoms, with 14.3 Å of vacuum. Its surface cell is 5.763 by 8.266 Å at 70.2°, with an area of 44.83 Å², and its k-mesh is 4×3×1. The cut breaks 3 Mn–O bonds, 1 Ni–O bond and 1 Hg–O bond in each surface cell. For speed the projectors are applied in real space, here and in the crystal's run. Its two sides differ, so a dipole correction is applied, and the energy is the mean of the two. The 20 atoms nearest the middle are held.

The crystal itself is calculated first, in a cell with the same surface vectors and a 4×3×3 mesh, so that errors of the mesh cancel. VASP printed:

```
  FREE ENERGIE OF THE ION-ELECTRON SYSTEM (eV)
  ---------------------------------------------------
  free  energy   TOTEN  =      -279.82776643 eV

  energy  without entropy=     -279.82776643  energy(sigma->0) =     -279.82776643

 POSITION                                       TOTAL-FORCE (eV/Angst)
 -----------------------------------------------------------------------------------
      1.35381     -0.74962      4.78064        -0.022498     -0.065284      0.143823
      4.37477     -0.83980      4.64377        -0.069976      0.038966     -0.035980
      4.24936      6.19014      0.81675         0.046607      0.001327      0.063066
     -0.07588      0.17466      2.80137         0.069976     -0.038966      0.035980
      7.14800      6.24924      0.89583         0.030677      0.069730     -0.045966
      2.94509      0.08448      2.66449         0.022498      0.065284     -0.143823
      4.26223      3.73910      1.03099        -0.046607     -0.001327     -0.063066
      2.70488      5.24428      2.80655         0.061933      0.065551      0.014099
      1.36358      3.68000      0.95191        -0.030677     -0.069730      0.045966
      5.77939      5.25920      2.81138         0.046380     -0.127238      0.072144
      1.31302      1.85516      4.63375        -0.046380      0.127238     -0.072144
      4.38753      1.87008      4.63858        -0.061933     -0.065551     -0.014099
      4.39959     -1.15659      2.79424        -0.265148      0.024617      0.018388
      2.83844      4.95892      0.97565        -0.060812     -0.097774     -0.075528
     -0.10070      0.49145      4.65089         0.265148     -0.024617     -0.018388
      5.67314      4.97033      0.87209         0.060812      0.097774      0.075528
      2.88217      0.55743      4.62160        -0.088390     -0.113158     -0.038549
      1.41672     -1.22257      2.82354         0.088390      0.113158      0.038549
      2.85903      1.07487      0.92387        -0.000000     -0.000000      0.000000
      6.42765      3.55718      3.72257         0.000000      0.000000      0.000000
 -----------------------------------------------------------------------------------
    total drift:                               -0.001671     -0.000014      0.001112
```

Its 20 atoms have −279.8278 eV, or −13.99139 eV each, and its largest force is 0.267 eV/Å. Those leftover forces are taken off the slab's, and the work that they do is added back to its energy, so that only the face moves the atoms.

The slab's point 1:

```
       N       E                     dE             d eps       ncg     rms          rms(c)
DAV:   1    -0.845313056280E+03   -0.84531E+03   -0.54216E+01 20565   0.129E+02    0.376E+01
DAV:   2    -0.107084496222E+04   -0.22553E+03   -0.49698E+02 14955   0.398E+02    0.153E+02
DAV:   3    -0.839581875893E+03    0.23126E+03   -0.46843E+02 19635   0.183E+02    0.204E+01
DAV:   4    -0.833815796836E+03    0.57661E+01   -0.12753E+01 20730   0.538E+01    0.142E+01
DAV:   5    -0.833668247696E+03    0.14755E+00   -0.24270E+00 20565   0.333E+01    0.109E+01
DAV:   6    -0.833614943642E+03    0.53304E-01   -0.88808E-01 21810   0.133E+01    0.890E+00
DAV:   7    -0.833498803460E+03    0.11614E+00   -0.59519E-01 20430   0.236E+01    0.512E+00
DAV:   8    -0.833491184331E+03    0.76191E-02   -0.12208E+00 21765   0.175E+01    0.337E+00
DAV:   9    -0.833527497264E+03   -0.36313E-01   -0.37917E-01 21750   0.501E+00    0.308E+00
DAV:  10    -0.833516453715E+03    0.11044E-01   -0.47912E-02 21060   0.295E+00    0.256E+00
DAV:  11    -0.833504591331E+03    0.11862E-01   -0.47351E-02 21510   0.458E+00    0.204E+00
DAV:  12    -0.833474472772E+03    0.30119E-01   -0.34326E-02 21810   0.544E+00    0.152E+00
DAV:  13    -0.833447184868E+03    0.27288E-01   -0.39907E-02 21795   0.455E+00    0.136E+00
DAV:  14    -0.833449997486E+03   -0.28126E-02   -0.36353E-02 21600   0.132E+00    0.148E+00
DAV:  15    -0.833449379132E+03    0.61835E-03   -0.60918E-03 21180   0.101E+00    0.139E+00
DAV:  16    -0.833450609006E+03   -0.12299E-02   -0.10286E-02 21060   0.271E+00    0.102E+00
DAV:  17    -0.833454334142E+03   -0.37251E-02   -0.17027E-02 21720   0.201E+00    0.769E-01
DAV:  18    -0.833457947316E+03   -0.36132E-02   -0.64553E-03 21390   0.158E+00    0.533E-01
DAV:  19    -0.833461386633E+03   -0.34393E-02   -0.81730E-03 20340   0.230E+00    0.278E-01
DAV:  20    -0.833462956585E+03   -0.15700E-02   -0.10041E-02 21510   0.141E+00    0.223E-01
DAV:  21    -0.833463396549E+03   -0.43996E-03   -0.23708E-03 21075   0.522E-01    0.191E-01
DAV:  22    -0.833463590776E+03   -0.19423E-03   -0.57313E-04 18705   0.373E-01    0.124E-01
DAV:  23    -0.833463842045E+03   -0.25127E-03   -0.41254E-04 17040   0.281E-01    0.907E-02
DAV:  24    -0.833464017394E+03   -0.17535E-03   -0.14307E-04 12825   0.257E-01    0.626E-02
DAV:  25    -0.833464234548E+03   -0.21715E-03   -0.13752E-04 12285   0.188E-01    0.446E-02
DAV:  26    -0.833464428088E+03   -0.19354E-03   -0.19918E-04 14370   0.153E-01    0.312E-02
DAV:  27    -0.833464589486E+03   -0.16140E-03   -0.68324E-05 10860   0.122E-01    0.213E-02
DAV:  28    -0.833464717237E+03   -0.12775E-03   -0.33762E-05 10065   0.131E-01    0.164E-02
DAV:  29    -0.833464845969E+03   -0.12873E-03   -0.27161E-05  9330   0.130E-01    0.161E-02
DAV:  30    -0.833464930893E+03   -0.84924E-04   -0.91804E-05 11760   0.955E-02    0.162E-02
DAV:  31    -0.833464957608E+03   -0.26715E-04   -0.15878E-05  8370   0.700E-02    0.140E-02
DAV:  32    -0.833464996111E+03   -0.38502E-04   -0.14647E-05  8100   0.910E-02    0.118E-02
DAV:  33    -0.833465007574E+03   -0.11464E-04   -0.18745E-05  8295   0.631E-02
   1 F= -.83346501E+03 E0= -.83346501E+03  d E =-.126851E-10  mag=    25.9988

  FREE ENERGIE OF THE ION-ELECTRON SYSTEM (eV)
  ---------------------------------------------------
  free  energy   TOTEN  =      -833.46500757 eV

  energy  without entropy=     -833.46500757  energy(sigma->0) =     -833.46500757

 dipolmoment           0.000000      0.000000      0.053435 electrons x Angstroem

 POSITION                                       TOTAL-FORCE (eV/Angst)
 -----------------------------------------------------------------------------------
      4.22030      5.99315      6.96548         0.009010     -0.073968      0.017234
      7.12495      6.13059      7.10722         0.218549      0.027578     -0.035935
      1.41082      3.64162      6.81431         0.025574      0.349697      0.327015
      4.15722      3.51630      6.88599        -0.210222     -0.165223      0.478717
      2.99138      0.12103      8.85121         0.191053      0.146201      0.074390
      5.69396      0.14264      9.06381         0.029029      0.063468      0.001628
      2.72754      5.19170      8.97182         0.081671     -0.124881     -0.044260
      5.78113      5.23415      9.10310         0.128395     -0.054565      0.299577
      1.31511      1.84742     10.94893        -0.016259      0.159172     -0.012641
      4.37581      1.83239     10.94742        -0.065262     -0.018623     -0.061702
      7.17501      6.90024     10.87951        -0.035438      0.057980      0.072049
      4.14168      6.97730     11.04048        -0.014093      0.022362      0.166090
      2.83019      3.37526     12.73739         0.068331      0.027789      0.035629
      5.72883      3.43436     12.81648         0.011600      0.077695     -0.089686
      5.70729      0.86512     12.87255        -0.012659     -0.188502     -0.232808
      2.84305      0.92422     12.95164        -0.057958     -0.087026     -0.209769
      4.31944      5.04910     14.58513         0.022946      0.078901     -0.086494
      7.06136      5.13928     14.72201         0.061296     -0.046530      0.037686
      1.28571      2.42940     14.72720         0.052716      0.086851      0.028150
      4.36022      2.44432     14.73203         0.043495     -0.110447      0.015021
      2.68738      6.81978     16.55439        -0.016312      0.367786      0.284920
      5.76188      6.83470     16.55922        -0.099260      0.078411      0.509968
      5.74912      4.12482     16.56441        -0.073248      0.023377     -0.028012
      2.72816      4.21500     16.70128        -0.030618     -0.183965      0.348199
      1.42317      0.58430     18.45786         0.047813     -0.089089     -0.113944
      4.29838      0.64465     18.47744        -0.002417      0.127731      0.073561
      7.08856      5.84695     18.47696        -0.047372     -0.052974      0.130877
      4.20718      5.90767     18.55438        -0.039898      0.019250      0.027016
      2.88118      2.31607     20.26538         0.049389      0.086678      0.050893
      5.63361      2.37736     20.39842         0.019630      0.024272      0.071974
      8.41559      7.45869     20.38572        -0.056841      0.023888      0.107768
      5.75640      7.39263     20.40723         0.070131     -0.102135      0.154338
      7.01757      4.07020     22.46070         0.107130     -0.265732     -0.441263
      4.31832      3.93164     22.58618        -0.560978     -0.343099     -0.399780
      4.23291      1.46296     22.23145        -0.174109      0.202191      0.233800
      1.32381      1.60322     22.43419         0.512850      0.301828     -0.183150
      5.67851      4.78150      6.95031         0.109332      0.034731      0.287321
      2.75687      4.83102      7.15789        -0.252196      0.097755      0.159825
      7.17441      6.57101      9.00246        -0.305899     -0.061266     -0.139168
      5.66730      0.45375     10.93695         0.252760     -0.184817     -0.163140
      4.25397      2.15544     12.79273         0.027364     -0.222745     -0.199893
      1.41927      2.14404     12.89629        -0.058114     -0.366598     -0.306787
      5.77394      3.80803     14.71488        -0.250371      0.031313      0.038830
      7.03653      5.45607     16.57154         0.288051      0.221504      0.132850
      5.63197      7.12341     18.43571        -0.009294      0.046798      0.035981
      2.79136      7.14226     18.54203         0.052268     -0.065908     -0.129862
      4.31473      1.04428     20.38615        -0.042096      0.017827     -0.262023
      5.62747      2.76217     22.20751         0.225273     -0.182490     -0.238379
      4.23355      6.55689      8.94126         0.075700      0.000713      0.094167
      2.87841      0.49708     10.91056        -0.099691     -0.089907     -0.109167
      2.79107      3.74205     14.74418         0.069720      0.098784      0.037064
      4.25652      5.52206     16.54224        -0.107942      0.019271      0.129582
      1.38755      0.96971     20.50531         0.029162      0.140667      0.016472
      2.79800      2.83161     22.31855        -0.102393     -0.138391     -0.244134
      3.63298      1.77914      7.82139        -0.056262      0.004411      0.019223
      6.42974      3.60432     10.11017        -0.036821      0.020935     -0.127928
      4.23338      6.03949     12.84451        -0.013084      0.162177     -0.499509
      5.00848      0.74230     15.64321         0.005773     -0.090910     -0.012220
      2.78949      3.24626     18.47429        -0.007311      0.027655     -0.028656
      6.47537      5.73082     21.42781        -0.031594      0.032143     -0.097506
 -----------------------------------------------------------------------------------
    total drift:                               -0.000896     -0.016706      0.180696
```

The slab's point 2:

```
       N       E                     dE             d eps       ncg     rms          rms(c)
DAV:   1    -0.648016073317E+03   -0.64802E+03   -0.39647E+03 17745   0.993E+02    0.680E+01
DAV:   2    -0.817067842719E+03   -0.16905E+03   -0.16781E+03 21690   0.228E+02    0.156E+01
DAV:   3    -0.831587280139E+03   -0.14519E+02   -0.14643E+02 21810   0.116E+02    0.127E+01
DAV:   4    -0.833573657656E+03   -0.19864E+01   -0.22201E+01 21795   0.403E+01    0.108E+01
DAV:   5    -0.833743779583E+03   -0.17012E+00   -0.47118E+00 21840   0.206E+01    0.789E+00
DAV:   6    -0.833724478321E+03    0.19301E-01   -0.14048E+00 21720   0.112E+01    0.482E+00
DAV:   7    -0.833769616159E+03   -0.45138E-01   -0.79296E-01 21780   0.873E+00    0.174E+00
DAV:   8    -0.833809513171E+03   -0.39897E-01   -0.26443E-01 21435   0.495E+00    0.871E-01
DAV:   9    -0.833817906020E+03   -0.83928E-02   -0.70148E-02 21840   0.222E+00    0.702E-01
DAV:  10    -0.833819466573E+03   -0.15606E-02   -0.20303E-02 21450   0.153E+00    0.381E-01
DAV:  11    -0.833821940861E+03   -0.24743E-02   -0.12776E-02 21840   0.988E-01    0.174E-01
DAV:  12    -0.833821948914E+03   -0.80524E-05   -0.33148E-03 20790   0.659E-01    0.114E-01
DAV:  13    -0.833822302157E+03   -0.35324E-03   -0.13747E-03 21180   0.319E-01    0.924E-02
DAV:  14    -0.833822757488E+03   -0.45533E-03   -0.37910E-04 18780   0.280E-01    0.600E-02
DAV:  15    -0.833823217248E+03   -0.45976E-03   -0.19509E-04 14010   0.258E-01    0.388E-02
DAV:  16    -0.833823595095E+03   -0.37785E-03   -0.16036E-04 14145   0.204E-01    0.334E-02
DAV:  17    -0.833823881533E+03   -0.28644E-03   -0.12171E-04 12165   0.197E-01    0.296E-02
DAV:  18    -0.833824237758E+03   -0.35622E-03   -0.30944E-04 13875   0.348E-01    0.210E-02
DAV:  19    -0.833824331850E+03   -0.94092E-04   -0.27685E-04 15060   0.254E-01    0.154E-02
DAV:  20    -0.833824383685E+03   -0.51835E-04   -0.65580E-05 11640   0.125E-01    0.105E-02
DAV:  21    -0.833824413079E+03   -0.29394E-04   -0.30849E-05  9720   0.891E-02    0.736E-03
DAV:  22    -0.833824445332E+03   -0.32253E-04   -0.24729E-05  9210   0.778E-02    0.527E-03
DAV:  23    -0.833824480513E+03   -0.35181E-04   -0.38790E-05  9045   0.553E-02    0.422E-03
DAV:  24    -0.833824511248E+03   -0.30735E-04   -0.62293E-05  9465   0.416E-02    0.410E-03
DAV:  25    -0.833824520706E+03   -0.94575E-05   -0.72406E-06  7155   0.421E-02
   1 F= -.83382452E+03 E0= -.83382452E+03  d E =-.179397E-20  mag=    26.0000

  FREE ENERGIE OF THE ION-ELECTRON SYSTEM (eV)
  ---------------------------------------------------
  free  energy   TOTEN  =      -833.82452071 eV

  energy  without entropy=     -833.82452071  energy(sigma->0) =     -833.82452071

 dipolmoment           0.000000      0.000000      0.086168 electrons x Angstroem
```

The slab's point 3:

```
       N       E                     dE             d eps       ncg     rms          rms(c)
DAV:   1    -0.777457400990E+03   -0.77746E+03   -0.13560E+03 17220   0.482E+02    0.300E+01
DAV:   2    -0.829394990263E+03   -0.51938E+02   -0.50398E+02 21495   0.118E+02    0.775E+00
DAV:   3    -0.833426195546E+03   -0.40312E+01   -0.43390E+01 21795   0.607E+01    0.632E+00
DAV:   4    -0.833862717219E+03   -0.43652E+00   -0.63727E+00 21630   0.200E+01    0.515E+00
DAV:   5    -0.833896853801E+03   -0.34137E-01   -0.14472E+00 21750   0.973E+00    0.392E+00
DAV:   6    -0.833877817555E+03    0.19036E-01   -0.39753E-01 21840   0.554E+00    0.264E+00
DAV:   7    -0.833874482477E+03    0.33351E-02   -0.26985E-01 21225   0.449E+00    0.949E-01
DAV:   8    -0.833889077517E+03   -0.14595E-01   -0.11291E-01 21495   0.247E+00    0.540E-01
DAV:   9    -0.833892928128E+03   -0.38506E-02   -0.26051E-02 21810   0.132E+00    0.443E-01
DAV:  10    -0.833894578988E+03   -0.16509E-02   -0.83379E-03 21435   0.112E+00    0.200E-01
DAV:  11    -0.833895642667E+03   -0.10637E-02   -0.45804E-03 21495   0.542E-01    0.116E-01
DAV:  12    -0.833895851283E+03   -0.20862E-03   -0.11419E-03 20940   0.339E-01    0.816E-02
DAV:  13    -0.833896273072E+03   -0.42179E-03   -0.47027E-04 18990   0.274E-01    0.580E-02
DAV:  14    -0.833896659239E+03   -0.38617E-03   -0.24648E-04 15750   0.229E-01    0.455E-02
DAV:  15    -0.833897126789E+03   -0.46755E-03   -0.19977E-04 13680   0.258E-01    0.369E-02
DAV:  16    -0.833897557109E+03   -0.43032E-03   -0.22664E-04 13620   0.281E-01    0.316E-02
DAV:  17    -0.833897828237E+03   -0.27113E-03   -0.22167E-04 14565   0.264E-01    0.266E-02
DAV:  18    -0.833898040429E+03   -0.21219E-03   -0.35757E-04 15585   0.369E-01    0.192E-02
DAV:  19    -0.833898045257E+03   -0.48284E-05   -0.18501E-04 13605   0.247E-01    0.132E-02
DAV:  20    -0.833898063250E+03   -0.17993E-04   -0.75178E-05 11820   0.139E-01
   1 F= -.83389806E+03 E0= -.83389806E+03  d E =-.325945E-25  mag=    26.0000

  FREE ENERGIE OF THE ION-ELECTRON SYSTEM (eV)
  ---------------------------------------------------
  free  energy   TOTEN  =      -833.89806325 eV

  energy  without entropy=     -833.89806325  energy(sigma->0) =     -833.89806325

 dipolmoment           0.000000      0.000000      0.085767 electrons x Angstroem
```

The slab's point 4, which is its lowest:

```
       N       E                     dE             d eps       ncg     rms          rms(c)
DAV:   1    -0.831217432355E+03   -0.83122E+03   -0.78179E+01 19200   0.176E+02    0.671E+00
DAV:   2    -0.833658019647E+03   -0.24406E+01   -0.24727E+01 20355   0.242E+01    0.147E+00
DAV:   3    -0.833862627793E+03   -0.20461E+00   -0.19711E+00 21765   0.111E+01    0.113E+00
DAV:   4    -0.833889310530E+03   -0.26683E-01   -0.26907E-01 21810   0.456E+00    0.111E+00
DAV:   5    -0.833893093554E+03   -0.37830E-02   -0.57129E-02 21495   0.217E+00    0.785E-01
DAV:   6    -0.833895598597E+03   -0.25050E-02   -0.20135E-02 21585   0.140E+00    0.303E-01
DAV:   7    -0.833897313895E+03   -0.17153E-02   -0.88272E-03 21435   0.815E-01    0.122E-01
DAV:   8    -0.833897505907E+03   -0.19201E-03   -0.20620E-03 21630   0.422E-01    0.998E-02
DAV:   9    -0.833897529778E+03   -0.23870E-04   -0.65335E-04 20895   0.243E-01    0.574E-02
DAV:  10    -0.833897647480E+03   -0.11770E-03   -0.28494E-04 19125   0.160E-01    0.243E-02
DAV:  11    -0.833897699716E+03   -0.52236E-04   -0.67080E-05 11805   0.884E-02    0.133E-02
DAV:  12    -0.833897732571E+03   -0.32855E-04   -0.19313E-05  8655   0.583E-02    0.746E-03
DAV:  13    -0.833897755014E+03   -0.22443E-04   -0.10751E-05  7890   0.500E-02    0.596E-03
DAV:  14    -0.833897765789E+03   -0.10775E-04   -0.95978E-06  7815   0.440E-02
   1 F= -.83389777E+03 E0= -.83389777E+03  d E =-.889019E-23  mag=    26.0000

  FREE ENERGIE OF THE ION-ELECTRON SYSTEM (eV)
  ---------------------------------------------------
  free  energy   TOTEN  =      -833.89776579 eV

  energy  without entropy=     -833.89776579  energy(sigma->0) =     -833.89776579

 dipolmoment           0.000000      0.000000      0.082526 electrons x Angstroem

 POSITION                                       TOTAL-FORCE (eV/Angst)
 -----------------------------------------------------------------------------------
      4.19579      5.97320      7.10012         0.047501     -0.006487      0.050763
      7.12175      6.11519      7.25209         0.028137      0.069302     -0.035447
      1.37990      3.63031      7.18399        -0.037808     -0.078271      0.080627
      4.12951      3.52294      7.24104        -0.027258      0.004618     -0.045194
      2.97267      0.08596      8.97737         0.024259      0.069219     -0.130737
      5.66728      0.14697      9.11071         0.072208     -0.037159      0.051839
      2.70722      5.18914      9.15936         0.063190      0.067969      0.032571
      5.76268      5.28032      9.29828         0.044280     -0.125844      0.078287
      1.32761      1.83890     10.96251        -0.045278      0.134351     -0.060559
      4.37984      1.84975     10.95075        -0.067260     -0.065832     -0.001051
      7.19205      6.91675     10.99270        -0.069878      0.045651     -0.027917
      4.13982      7.00658     11.08193        -0.021173     -0.075368      0.150957
      2.83019      3.37526     12.73739         0.072418      0.016018      0.051194
      5.72883      3.43436     12.81648         0.003092      0.059240     -0.037914
      5.70729      0.86512     12.87255        -0.010098     -0.060637      0.016927
      2.84305      0.92422     12.95164        -0.025647     -0.018451      0.058205
      4.31944      5.04910     14.58513         0.029704      0.070438     -0.112299
      7.06136      5.13928     14.72201         0.063103     -0.045329      0.040962
      1.28571      2.42940     14.72720         0.048688      0.089427      0.042988
      4.36022      2.44432     14.73203         0.039967     -0.124064      0.020428
      2.68738      6.81978     16.55439        -0.024134      0.189105      0.075179
      5.76188      6.83470     16.55922        -0.074384     -0.061524      0.173507
      5.74912      4.12482     16.56441        -0.072119      0.032393     -0.033684
      2.72816      4.21500     16.70128        -0.032362      0.027920     -0.028536
      1.41675      0.55956     18.37025         0.049315     -0.008068      0.047708
      4.30361      0.62523     18.42238         0.029797      0.068156     -0.045953
      7.08614      5.83426     18.47405        -0.032116     -0.072240      0.039120
      4.21255      5.89197     18.55605        -0.047690     -0.003202     -0.068741
      2.89680      2.27186     20.17243         0.023102      0.075650     -0.140475
      5.63606      2.34733     20.23951         0.060123     -0.026991      0.035003
      8.41482      7.43691     20.34656         0.049044      0.054088      0.003887
      5.75031      7.40971     20.35419         0.049108     -0.128448      0.055471
      7.05872      4.02291     22.18098        -0.040823      0.139628     -0.069979
      4.30720      3.95078     22.21650        -0.041910     -0.058510     -0.049330
      4.26089      1.48491     22.14890        -0.058176      0.017672     -0.027709
      1.39096      1.63423     22.27833        -0.023461     -0.026544      0.160115
      5.65635      4.77451      7.18910         0.055873      0.061821      0.042091
      2.73715      4.82893      7.37660        -0.044412     -0.083306     -0.102050
      7.15965      6.56965      9.12875        -0.261064      0.017943     -0.006265
      5.66902      0.46645     10.96699         0.262072     -0.031998     -0.028515
      4.25397      2.15544     12.79273         0.030365     -0.040203     -0.043292
      1.41927      2.14404     12.89629        -0.029037     -0.308768     -0.126497
      5.77394      3.80803     14.71488        -0.244492      0.040716      0.051409
      7.03653      5.45607     16.57154         0.254023      0.092682      0.034459
      5.62765      7.11465     18.40629         0.054564      0.114712      0.093594
      2.79743      7.11902     18.50920        -0.060478     -0.083810     -0.050583
      4.33250      1.02029     20.30092        -0.261480      0.022968      0.046547
      5.65153      2.76247     22.02274         0.270215     -0.054235     -0.007898
      4.20628      6.55182      9.06174         0.080315      0.116637     -0.087900
      2.88509      0.49940     10.96747        -0.085627     -0.112999     -0.068111
      2.79107      3.74205     14.74418         0.070902      0.107809      0.025448
      4.25652      5.52206     16.54224        -0.079304     -0.052357      0.048791
      1.38473      0.95593     20.40383         0.084455      0.092878      0.010428
      2.83041      2.83399     22.11157        -0.110038     -0.099419     -0.020433
      3.58568      1.76974      8.04244        -0.003805      0.015703     -0.015921
      6.43599      3.58839     10.15050        -0.002307      0.011046     -0.003715
      4.23338      6.03949     12.84451        -0.034219      0.004384     -0.164339
      5.00848      0.74230     15.64321         0.009387     -0.035504     -0.005906
      2.80517      3.24060     18.43525         0.001939     -0.001543      0.014119
      6.46932      5.71604     21.27246        -0.003308     -0.003037      0.014326
 -----------------------------------------------------------------------------------
    total drift:                               -0.053101     -0.016221     -0.079126

 magnetization (x)

# of ion       s       p       d       f       tot
--------------------------------------------------
    1       -0.000  -0.038   0.003   0.000  -0.035
    2        0.002  -0.055   0.004   0.000  -0.049
    3        0.003  -0.013   0.004   0.000  -0.007
    4        0.001  -0.006   0.003   0.000  -0.002
    5       -0.009  -0.063   0.001   0.000  -0.072
    6       -0.002  -0.054   0.003   0.000  -0.053
    7       -0.003  -0.119   0.003   0.000  -0.119
    8        0.003   0.027   0.002   0.000   0.031
    9       -0.005  -0.045   0.002   0.000  -0.049
   10       -0.002  -0.061   0.003   0.000  -0.061
   11       -0.002  -0.067   0.003   0.000  -0.066
   12       -0.010  -0.061   0.001   0.000  -0.070
   13       -0.002  -0.055   0.003   0.000  -0.054
   14        0.002  -0.031   0.003   0.000  -0.026
   15        0.002  -0.037   0.003   0.000  -0.032
   16       -0.002  -0.058   0.003   0.000  -0.057
   17       -0.010  -0.059   0.000   0.000  -0.068
   18       -0.002  -0.052   0.003   0.000  -0.051
   19       -0.002  -0.060   0.003   0.000  -0.060
   20       -0.005  -0.048   0.002   0.000  -0.052
   21       -0.005  -0.048   0.001   0.000  -0.051
   22       -0.002  -0.067   0.003   0.000  -0.066
   23       -0.002  -0.052   0.003   0.000  -0.051
   24       -0.010  -0.059   0.000   0.000  -0.069
   25       -0.001  -0.051   0.003   0.000  -0.049
   26        0.002  -0.038   0.003   0.000  -0.033
   27        0.002  -0.033   0.003   0.000  -0.027
   28       -0.002  -0.056   0.003   0.000  -0.055
   29       -0.013  -0.092   0.000   0.000  -0.105
   30       -0.003  -0.119   0.003   0.000  -0.118
   31       -0.002  -0.059   0.003   0.000  -0.058
   32       -0.005  -0.046   0.002   0.000  -0.049
   33        0.001   0.027   0.001   0.000   0.030
   34        0.002   0.113   0.002   0.000   0.116
   35        0.002   0.040   0.003   0.000   0.044
   36       -0.001   0.074   0.001   0.000   0.073
   37        0.032   0.026   3.644   0.001   3.703
   38        0.021   0.020   2.915  -0.000   2.955
   39        0.020   0.024   2.903   0.001   2.947
   40        0.019   0.021   2.889   0.000   2.929
   41        0.020   0.023   2.904   0.001   2.948
   42        0.020   0.023   2.898   0.001   2.942
   43        0.019   0.022   2.881   0.000   2.922
   44        0.019   0.022   2.882   0.000   2.924
   45        0.020   0.023   2.905   0.001   2.949
   46        0.020   0.023   2.908   0.001   2.952
   47        0.019   0.022   2.892   0.000   2.934
   48        0.019   0.016   2.859  -0.000   2.894
   49        0.002  -0.002  -1.726   0.000  -1.726
   50        0.002  -0.001  -1.714   0.000  -1.712
   51        0.002  -0.001  -1.715   0.000  -1.715
   52        0.002  -0.001  -1.716   0.000  -1.715
   53        0.002  -0.001  -1.710   0.000  -1.709
   54       -0.006  -0.007  -1.178   0.000  -1.190
   55        0.004   0.002  -0.001   0.000   0.005
   56       -0.003  -0.000   0.001   0.000  -0.002
   57       -0.002  -0.000  -0.005  -0.000  -0.008
   58       -0.002   0.001  -0.002   0.000  -0.003
   59       -0.003  -0.001  -0.006  -0.000  -0.010
   60        0.004   0.003   0.001   0.000   0.008
--------------------------------------------------
tot          0.170  -1.166  25.793   0.007  24.804
```

The whole job in r²SCAN+rVV10+U, with the crystal's run, took 114 minutes on a machine with 60 CPU cores. For each point the relaxation's driver returned the following. Its force is the largest on a free atom, after the crystal's are taken off.

| Point | Energy (eV) | Work added back (eV) | Largest force (eV/Å) | Surface energy (J/m²) | Expected further fall (J/m²) | Electronic cycles |
| --- | --- | --- | --- | --- | --- | --- |
| 1 | −833.4650 | 0.0344 | 0.715 | 1.0815 | 0.0728 | 33 |
| 2 | −833.8245 | 0.0082 | 0.304 | 1.0126 | 0.0137 | 25 |
| 3 | −833.8981 | 0.0159 | 0.098 | 1.0008 | 0.0012 | 20 |
| 4 | −833.8978 | 0.0112 | 0.125 | 1.0001 | 0.0006 | 14 |

At the lowest point, γ = (E_slab + W − N e_crystal)/2A = (−833.8978 + (0.0112) − 60 × (−13.99139))/(2 × 44.83) = 0.06242 eV/Å², or 1.000 J/m². PET-OMat gave 0.763. The largest force on a held atom is 0.33 eV/Å. The relaxation ends here, since a further step is expected to gain under 0.004 J/m².

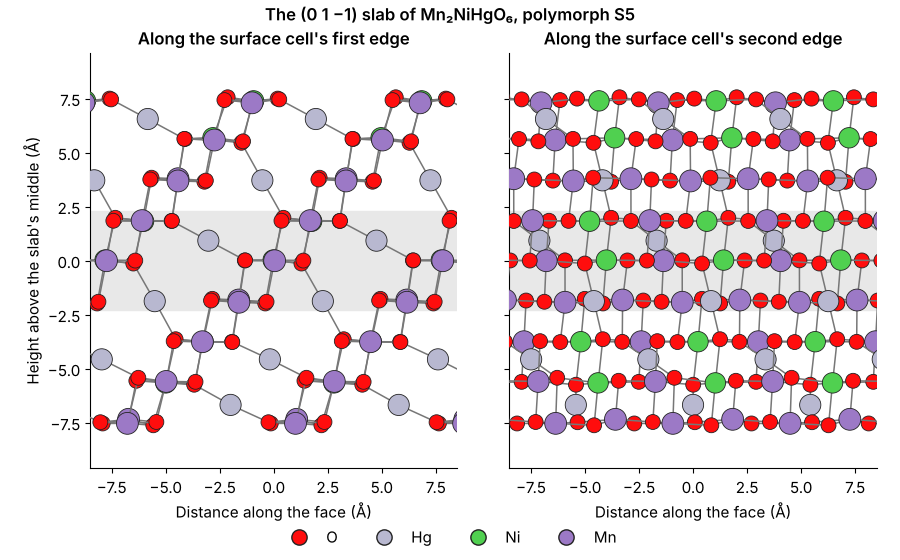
The (0 1 −1) slab at its lowest point in DFT, seen edge on from two directions, with vacuum above and below. The grey band spans the atoms that were held where the crystal has them.

To test the thickness, the same cut is relaxed in PET-OMat with more repeats and a deeper skin of free atoms, in the cut's own symmetry. It returned:

| Atoms | Thickness (Å) | Energy (eV) | Crystal's energy per atom (eV) | γ (J/m²) |
| --- | --- | --- | --- | --- |
| 60 | 15.16 | −355.3372 | −5.993464 | 0.7631 |
| 80 | 20.76 | −475.3215 | −5.993464 | 0.7426 |
| 100 | 26.35 | −595.2985 | −5.993464 | 0.7233 |

The last repeat changes γ about as much as the one before, or more, so this test hasn't settled. The freed atoms may be relaxing as they would in the crystal, and not because of the face.

Once relaxed it has O, Ni and Mn outermost on top and O and Mn below. The atom that moved most is Hg 55, by 1.28 Å. The atoms are numbered in the order of VASP's output. In the table x and y lie in the face and z is the height above the slab's middle, all in Å. The move is from the atom's place in the crystal, and a positive outward move is away from the middle. Neighbours are counted out to the bonds' cutoffs.

| Atom | x | y | z | Move | Outward | Neighbours in the crystal, as cut and relaxed |
| --- | --- | --- | --- | --- | --- | --- |
| O 1 | 4.196 | 5.973 | −7.619 | 0.227 | +0.040 | 3, 3, 3 |
| O 2 | 7.122 | 6.115 | −7.467 | 0.141 | −0.033 | 3, 3, 3 |
| O 3 | 1.380 | 3.630 | −7.535 | 0.105 | +0.091 | 3, 2, 2 |
| O 4 | 4.130 | 3.523 | −7.478 | 0.278 | +0.113 | 3, 2, 3 |
| O 5 | 2.973 | 0.086 | −5.742 | 0.030 | +0.010 | 4, 4, 4 |
| O 6 | 5.667 | 0.147 | −5.609 | 0.037 | +0.014 | 3, 3, 3 |
| O 7 | 2.707 | 5.189 | −5.560 | 0.063 | −0.030 | 3, 3, 3 |
| O 8 | 5.763 | 5.280 | −5.421 | 0.166 | −0.164 | 4, 4, 4 |
| O 9 | 1.328 | 1.839 | −3.757 | 0.023 | −0.006 | 4, 4, 4 |
| O 10 | 4.380 | 1.850 | −3.769 | 0.024 | +0.011 | 3, 3, 3 |
| O 11 | 7.192 | 6.917 | −3.727 | 0.042 | −0.026 | 3, 3, 3 |
| O 12 | 4.140 | 7.007 | −3.637 | 0.033 | +0.022 | 4, 4, 4 |
| O 13 | 2.830 | 3.375 | −1.982 | held |  | 3, 3, 3 |
| O 14 | 5.729 | 3.434 | −1.903 | held |  | 3, 3, 3 |
| O 15 | 5.707 | 0.865 | −1.847 | held |  | 3, 3, 3 |
| O 16 | 2.843 | 0.924 | −1.768 | held |  | 3, 3, 3 |
| O 17 | 4.319 | 5.049 | −0.134 | held |  | 4, 4, 4 |
| O 18 | 7.061 | 5.139 | 0.003 | held |  | 3, 3, 3 |
| O 19 | 1.286 | 2.429 | 0.008 | held |  | 3, 3, 3 |
| O 20 | 4.360 | 2.444 | 0.013 | held |  | 4, 4, 4 |
| O 21 | 2.687 | 6.820 | 1.835 | held |  | 4, 4, 4 |
| O 22 | 5.762 | 6.835 | 1.840 | held |  | 3, 3, 3 |
| O 23 | 5.749 | 4.125 | 1.845 | held |  | 3, 3, 3 |
| O 24 | 2.728 | 4.215 | 1.982 | held |  | 4, 4, 4 |
| O 25 | 1.417 | 0.560 | 3.651 | 0.036 | +0.035 | 3, 3, 3 |
| O 26 | 4.304 | 0.625 | 3.703 | 0.012 | +0.009 | 3, 3, 3 |
| O 27 | 7.086 | 5.834 | 3.755 | 0.008 | +0.004 | 3, 3, 3 |
| O 28 | 4.213 | 5.892 | 3.837 | 0.009 | +0.007 | 3, 3, 3 |
| O 29 | 2.897 | 2.272 | 5.453 | 0.039 | −0.010 | 4, 4, 4 |
| O 30 | 5.636 | 2.347 | 5.520 | 0.083 | −0.080 | 3, 3, 3 |
| O 31 | 2.652 | 7.437 | 5.627 | 0.049 | +0.022 | 3, 3, 3 |
| O 32 | 5.750 | 7.410 | 5.635 | 0.029 | +0.025 | 4, 4, 4 |
| O 33 | 7.059 | 4.023 | 7.462 | 0.044 | +0.029 | 4, 3, 3 |
| O 34 | 4.307 | 3.951 | 7.497 | 0.098 | +0.060 | 3, 2, 2 |
| O 35 | 4.261 | 1.485 | 7.430 | 0.189 | −0.013 | 3, 3, 3 |
| O 36 | 1.391 | 1.634 | 7.559 | 0.249 | −0.020 | 4, 3, 3 |
| Mn 37 | 5.656 | 4.775 | −7.530 | 0.197 | +0.006 | 6, 5, 5 |
| Mn 38 | 2.737 | 4.829 | −7.343 | 0.182 | −0.078 | 6, 5, 5 |
| Mn 39 | 7.160 | 6.570 | −5.591 | 0.064 | −0.011 | 6, 6, 6 |
| Mn 40 | 5.669 | 0.466 | −3.752 | 0.027 | +0.007 | 6, 6, 6 |
| Mn 41 | 4.254 | 2.155 | −1.927 | held |  | 6, 6, 6 |
| Mn 42 | 1.419 | 2.144 | −1.823 | held |  | 6, 6, 6 |
| Mn 43 | 5.774 | 3.808 | −0.004 | held |  | 6, 6, 6 |
| Mn 44 | 7.037 | 5.456 | 1.852 | held |  | 6, 6, 6 |
| Mn 45 | 5.628 | 7.115 | 3.687 | 0.017 | +0.016 | 6, 6, 6 |
| Mn 46 | 2.797 | 7.119 | 3.790 | 0.019 | +0.016 | 6, 6, 6 |
| Mn 47 | 4.332 | 1.020 | 5.582 | 0.037 | −0.011 | 6, 6, 6 |
| Mn 48 | 5.652 | 2.762 | 7.303 | 0.193 | −0.146 | 6, 5, 5 |
| Ni 49 | 4.206 | 6.552 | −5.658 | 0.085 | +0.085 | 6, 6, 6 |
| Ni 50 | 2.885 | 0.499 | −3.752 | 0.062 | −0.023 | 6, 6, 6 |
| Ni 51 | 2.791 | 3.742 | 0.025 | held |  | 6, 6, 6 |
| Ni 52 | 4.257 | 5.522 | 1.823 | held |  | 6, 6, 6 |
| Ni 53 | 1.385 | 0.956 | 5.684 | 0.070 | +0.062 | 6, 6, 6 |
| Ni 54 | 2.830 | 2.834 | 7.392 | 0.130 | −0.028 | 6, 5, 5 |
| Hg 55 | 3.586 | 1.770 | −6.677 | 1.282 | −0.795 | 2, 1, 2 |
| Hg 56 | 6.436 | 3.588 | −4.569 | 0.110 | −0.105 | 2, 2, 2 |
| Hg 57 | 4.233 | 6.039 | −1.875 | held |  | 2, 2, 2 |
| Hg 58 | 5.008 | 0.742 | 0.924 | held |  | 2, 2, 2 |
| Hg 59 | 2.805 | 3.241 | 3.716 | 0.020 | −0.007 | 2, 2, 2 |
| Hg 60 | 6.469 | 5.716 | 6.553 | 0.093 | +0.032 | 2, 2, 2 |

These are the cut slab's bonds that have an atom within 2 Å of the outermost ones, with the same pairs of atoms after relaxing.

| Bond | Count | Mean and range as cut (Å) | Relaxed (Å) |
| --- | --- | --- | --- |
| Hg–O | 3 | 2.026 (2.00 to 2.04) | 2.029 (2.01 to 2.06) |
| Mn–O | 25 | 1.908 (1.85 to 1.96) | 1.906 (1.80 to 2.17) |
| Ni–O | 18 | 2.024 (2.00 to 2.04) | 2.009 (1.85 to 2.07) |

The surface stress f is the face's pull on the crystal along it. VASP printed these stresses for the slab's lowest point and then for the crystal, where a negative one is tension. x and y are those of the coordinates above, in which the surface cell's edges are (5.763, 0.000) and (2.794, 7.780) Å.

```
  Direction    XX          YY          ZZ          XY          YZ          ZX
  in kB      -7.35154    -8.50566    -5.52634     1.51546     1.09008    -0.18978

  Direction    XX          YY          ZZ          XY          YZ          ZX
  in kB       8.06970    -5.30060    -3.17547     1.62204    10.39580    -0.49960
```

With the slab's cell of 1319.8 Å³, and the 752.8 Å³ that its atoms fill in the crystal, f = −0.01 (σ_slab V_slab − σ_crystal V_crystal)/2A in N/m. So f_xx = −0.01 × (−7.352 × 1319.8 − (8.070) × 752.8)/(2 × 44.83) = 1.76 N/m, and likewise f_yy = 0.81 and f_xy = −0.09. Its principal values are 0.80 and 1.77 N/m. A positive value means that the face would shrink, and each is the mean of the slab's two sides.

At point 3, one step from the lowest, the slab's stress was:

```
  Direction    XX          YY          ZZ          XY          YZ          ZX
  in kB      -7.86751    -9.20637    -7.33276     1.35212     1.29189    -0.10093
```

That step changes a principal value by at most 0.11 N/m.

The error bar of this face's principal stresses, in N/m, is 0.107 for the last step. It leaves out the mesh, the thickness and the held atoms.

By Tersoff and Hamann's rule, an STM's current follows the density of the states between the Fermi level and the bias, at the tip. The tip is set to follow the density that those states have on average 2.5 Å above the outermost atom, or 8 times their largest near 5 Å if that is more. From VASP's partial densities the program returned:

| States | Window on the slab's zero (eV) | Levels in it | Density followed (e/Å³) | Lowest and highest tip (Å) | Corrugation (Å) |
| --- | --- | --- | --- | --- | --- |
| filled | −1.25 to −0.74 | 54 | 1.07e−04 | −1.79 and 2.68 | at least 4.47 |
| empty | −0.12 to 0.39 | 5 | 6.13e−06 | −1.12 and 2.99 | at least 4.11 |

The tip is kept between −2.0 and 5 Å. An image that rests on few levels depends on the k-mesh. A crystal with a gap would have to be doped, or be a thin film on a conductor, to be imaged.

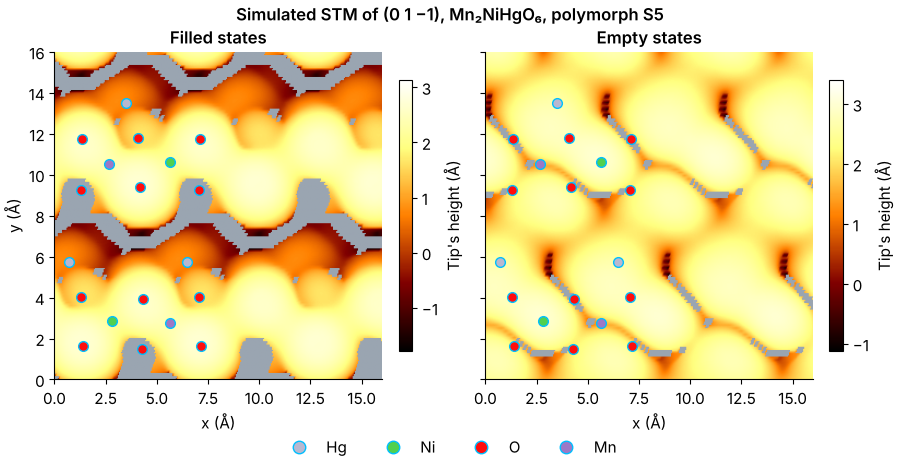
The (0 1 −1) slab's upper side in a simulated constant-current STM, from its filled and empty states within 0.5 eV of the gap. Heights are from the outermost atom, and the atoms within 1.2 Å of that are marked in the left half. In the grey areas the tip came within 1.5 Å of an atom, or within 0.15 Å of its lowest allowed height, before it reached that current, and gaps of under about 1 Å between such areas are grey too.

#### The (001) face

The slab has 40 atoms in 2 repeats of the crystal, and as cut is 13.9 Å thick between its outermost atoms, with 14.3 Å of vacuum. Its surface cell is 5.763 by 6.424 Å at 102.8°, with an area of 36.11 Å², and its k-mesh is 3×3×1. The cut breaks 3 Mn–O bonds, 1 Ni–O bond and 1 Hg–O bond in each surface cell. Its two sides differ, so a dipole correction is applied, and the energy is the mean of the two. The 18 atoms nearest the middle are held.

The crystal itself is calculated first, in a cell with the same surface vectors and a 3×3×3 mesh, so that errors of the mesh cancel. VASP printed:

```
  FREE ENERGIE OF THE ION-ELECTRON SYSTEM (eV)
  ---------------------------------------------------
  free  energy   TOTEN  =      -279.82501795 eV

  energy  without entropy=     -279.82501795  energy(sigma->0) =     -279.82501795

 POSITION                                       TOTAL-FORCE (eV/Angst)
 -----------------------------------------------------------------------------------
     -1.39490      3.24273      5.07783        -0.024393      0.158054     -0.006889
      1.62607      3.16097      5.21990        -0.069343     -0.049242     -0.018837
      0.08149      2.84886      0.65881         0.046775      0.055687     -0.026416
      2.93830      1.05921      5.14135         0.069343      0.049242      0.018837
      2.98013      2.89297      0.57048         0.030974     -0.071464     -0.039244
      0.19638      0.97744      5.28341         0.024393     -0.158054      0.006889
      0.09435      4.14147      2.75229        -0.046775     -0.055687      0.026416
      4.29989      5.05149      0.60985         0.060058     -0.017013     -0.062719
      2.95859      4.09737      2.84062        -0.030974      0.071464      0.039244
      1.61152      5.04911      0.59436         0.046577      0.119268      0.080909
      4.32720      1.94123      2.81675        -0.046577     -0.119268     -0.080909
      1.63883      1.93884      2.80125        -0.060058      0.017013      0.062719
      1.65089      1.65094      6.33387        -0.264707      0.004845     -0.029610
      4.43345      3.54399      1.68738        -0.060148     -0.023323      0.120421
      2.91348      2.56923      4.02737         0.264707     -0.004845      0.029610
      1.50527      3.44634      1.72372         0.060148      0.023323     -0.120421
      0.13347      2.51341      3.98158        -0.085257      0.018187      0.113324
     -1.33198      1.70676      6.37966         0.085257     -0.018187     -0.113324
      0.11033     -1.02258      5.18062        -0.000000      0.000000     -0.000000
      3.67895      0.36250      1.70555        -0.000000      0.000000      0.000000
 -----------------------------------------------------------------------------------
    total drift:                               -0.000352      0.001863     -0.000665
```

Its 20 atoms have −279.8250 eV, or −13.99125 eV each, and its largest force is 0.266 eV/Å. Those leftover forces are taken off the slab's, and the work that they do is added back to its energy, so that only the face moves the atoms.

The slab's point 1:

```
       N       E                     dE             d eps       ncg     rms          rms(c)
DAV:   1    -0.564650537744E+03   -0.56465E+03   -0.15339E+01  9528   0.139E+02    0.348E+01
DAV:   2    -0.660318327593E+03   -0.95668E+02   -0.13074E+02  7640   0.362E+02    0.110E+02
DAV:   3    -0.554619172593E+03    0.10570E+03   -0.10279E+02  9104   0.169E+02    0.168E+01
DAV:   4    -0.552040908262E+03    0.25783E+01   -0.10124E+01  9944   0.425E+01    0.121E+01
DAV:   5    -0.552369299017E+03   -0.32839E+00   -0.15249E+00  9840   0.239E+01    0.918E+00
DAV:   6    -0.552472936490E+03   -0.10364E+00   -0.81090E-01 10128   0.180E+01    0.557E+00
DAV:   7    -0.552539232847E+03   -0.66296E-01   -0.61785E-01 10000   0.102E+01    0.366E+00
DAV:   8    -0.552602190066E+03   -0.62957E-01   -0.20548E-01 10208   0.606E+00    0.269E+00
DAV:   9    -0.552652594504E+03   -0.50404E-01   -0.16766E-01 10192   0.750E+00    0.128E+00
DAV:  10    -0.552670389177E+03   -0.17795E-01   -0.86783E-02 10224   0.410E+00    0.103E+00
DAV:  11    -0.552680710683E+03   -0.10322E-01   -0.34115E-02 10224   0.464E+00    0.710E-01
DAV:  12    -0.552685336195E+03   -0.46255E-02   -0.29868E-02 10240   0.195E+00    0.534E-01
DAV:  13    -0.552688368208E+03   -0.30320E-02   -0.11055E-02 10000   0.134E+00    0.339E-01
DAV:  14    -0.552689605987E+03   -0.12378E-02   -0.10948E-02 10040   0.196E+00    0.185E-01
DAV:  15    -0.552690097026E+03   -0.49104E-03   -0.56920E-03  9832   0.112E+00    0.146E-01
DAV:  16    -0.552690216030E+03   -0.11900E-03   -0.19465E-03  9392   0.110E+00    0.105E-01
DAV:  17    -0.552690333516E+03   -0.11749E-03   -0.18015E-03  9520   0.947E-01    0.727E-02
DAV:  18    -0.552690490049E+03   -0.15653E-03   -0.11908E-03  9104   0.530E-01    0.640E-02
DAV:  19    -0.552690553032E+03   -0.62983E-04   -0.43741E-04  8208   0.400E-01    0.548E-02
DAV:  20    -0.552690592264E+03   -0.39232E-04   -0.26871E-04  6888   0.837E-01    0.396E-02
DAV:  21    -0.552690678748E+03   -0.86484E-04   -0.33206E-04  6616   0.532E-01    0.310E-02
DAV:  22    -0.552690769127E+03   -0.90379E-04   -0.14300E-04  5880   0.479E-01    0.265E-02
DAV:  23    -0.552690916238E+03   -0.14711E-03   -0.71924E-04  8264   0.318E-01    0.224E-02
DAV:  24    -0.552690970737E+03   -0.54498E-04   -0.20693E-04  8088   0.198E-01    0.210E-02
DAV:  25    -0.552691040901E+03   -0.70164E-04   -0.40452E-05  4304   0.311E-01    0.181E-02
DAV:  26    -0.552691099296E+03   -0.58395E-04   -0.58561E-05  4928   0.225E-01    0.172E-02
DAV:  27    -0.552691138087E+03   -0.38791E-04   -0.11726E-04  5688   0.186E-01    0.167E-02
DAV:  28    -0.552691158836E+03   -0.20749E-04   -0.42715E-05  4472   0.120E-01    0.151E-02
DAV:  29    -0.552691174921E+03   -0.16085E-04   -0.17693E-05  3648   0.193E-01    0.113E-02
DAV:  30    -0.552691168321E+03    0.65999E-05   -0.74292E-06  3376   0.207E-01
   1 F= -.55269117E+03 E0= -.55269117E+03  d E =-.187386E-14  mag=    18.0003

  FREE ENERGIE OF THE ION-ELECTRON SYSTEM (eV)
  ---------------------------------------------------
  free  energy   TOTEN  =      -552.69116832 eV

  energy  without entropy=     -552.69116832  energy(sigma->0) =     -552.69116832

 dipolmoment           0.000000      0.000000      0.000262 electrons x Angstroem

 POSITION                                       TOTAL-FORCE (eV/Angst)
 -----------------------------------------------------------------------------------
      3.03815      3.23381      6.85206        -0.060939     -0.138097      0.636800
      0.02941      3.24141      6.87272         0.144962     -0.199265      0.628153
      0.12685      4.16607      9.15964        -0.017939      0.583628      0.371650
      1.61310      1.93674      9.34109        -0.001188     -0.717166      0.151070
      4.34644      1.97370      9.28764         0.026803      0.149387      0.195518
      2.98361      4.06161      9.24209        -0.088450      0.012192      0.317668
      4.36799      3.24273     11.64735         0.024107      0.416385     -0.253003
      2.93830      1.05921     11.71086         0.146507      0.118717     -0.315447
      1.62607      3.16097     11.78941         0.043415     -0.109691     -0.444989
      0.19638      0.97744     11.85292        -0.023687      0.016201     -0.334022
      1.60578      0.12281     14.09014        -0.005835     -0.137379     -0.008656
      0.23717      2.27894     14.11401        -0.001186      0.088600      0.101435
      2.92554      2.28133     14.12951         0.076617     -0.026996     -0.067443
      4.47002      0.07870     14.17847         0.086633      0.037408     -0.089033
      4.48288      1.37131     16.27195        -0.077600     -0.220734      0.213483
     -1.15469      5.43401     16.32091         0.027482     -0.117985      0.512957
      1.53368      5.43639     16.33640        -0.030659     -0.144448      0.132798
      1.58424      1.32721     16.36028         0.022884     -0.157503      0.289505
      3.01348      0.43125     18.65629        -0.046102      0.067040     -0.020643
      0.18759      4.59252     18.82485         0.301166     -0.053998     -0.206379
      0.23242      0.38037     18.77617         0.007252      0.125286     -0.180432
      3.12416      4.43724     18.91469        -0.265327     -0.127844     -0.114595
      3.16064      5.47963     21.13692        -0.395303      0.095660     -0.478394
      0.18396      5.42776     21.16141         0.289019      0.299538     -0.416525
      4.40031      3.34635      8.01239        -0.209554     -0.032639     -0.117721
      1.56040      3.57139      7.93711         0.161954     -0.131134     -0.499505
      2.96477      2.59544     10.51207         0.353209      0.088884     -0.344119
      1.65089      1.65094     12.90339        -0.011115      0.427617     -0.459831
      3.05910      0.77383     15.20704        -0.159792     -0.039982      0.254887
      0.13092      0.67618     15.24338         0.155028      0.028413      0.080097
      0.12716      6.03805     17.59333         0.137702      0.089068      0.335937
     -1.18603      5.30664     20.06507        -0.080345     -0.348408     -0.361592
      0.12325      2.58092     10.51847        -0.172891     -0.031138     -0.121448
      4.43090      1.70676     12.94918         0.001036     -0.017161     -0.165416
      3.10050      5.96689     17.52530        -0.015609      0.026633      0.277250
      1.65138      5.09760     20.02738         0.057455      0.209685      0.179491
      0.24383      6.19073      9.25453        -0.010211     -0.083850     -0.024182
      4.45404      5.24275     11.75014        -0.366075     -0.132644      0.399211
      0.88542      3.85767     15.22521         0.010037     -0.002468     -0.028895
      3.10355      2.43575     18.74110        -0.033458      0.090186     -0.025640
 -----------------------------------------------------------------------------------
    total drift:                               -0.011174     -0.025406     -0.026275
```

The slab's point 2:

```
       N       E                     dE             d eps       ncg     rms          rms(c)
DAV:   1    -0.436091167072E+03   -0.43609E+03   -0.29683E+03  8352   0.877E+02    0.427E+01
DAV:   2    -0.541614601195E+03   -0.10552E+03   -0.97499E+02 10216   0.239E+02    0.153E+01
DAV:   3    -0.551638818171E+03   -0.10024E+02   -0.12622E+02 10000   0.155E+02    0.105E+01
DAV:   4    -0.553238714668E+03   -0.15999E+01   -0.23457E+01 10224   0.630E+01    0.916E+00
DAV:   5    -0.553161633204E+03    0.77081E-01   -0.53146E+00 10216   0.260E+01    0.669E+00
DAV:   6    -0.553079179737E+03    0.82453E-01   -0.17735E+00 10040   0.171E+01    0.499E+00
DAV:   7    -0.552989798716E+03    0.89381E-01   -0.84323E-01 10016   0.986E+00    0.276E+00
DAV:   8    -0.553011152706E+03   -0.21354E-01   -0.53489E-01 10192   0.831E+00    0.108E+00
DAV:   9    -0.553029969634E+03   -0.18817E-01   -0.16687E-01  9960   0.506E+00    0.640E-01
DAV:  10    -0.553036318992E+03   -0.63494E-02   -0.55883E-02 10224   0.285E+00    0.498E-01
DAV:  11    -0.553037872626E+03   -0.15536E-02   -0.16543E-02 10136   0.236E+00    0.264E-01
DAV:  12    -0.553039976070E+03   -0.21034E-02   -0.12656E-02 10112   0.132E+00    0.144E-01
DAV:  13    -0.553040903444E+03   -0.92737E-03   -0.41598E-03 10184   0.718E-01    0.114E-01
DAV:  14    -0.553041646079E+03   -0.74263E-03   -0.15072E-03  9304   0.446E-01    0.883E-02
DAV:  15    -0.553042463208E+03   -0.81713E-03   -0.74527E-04  8952   0.417E-01    0.646E-02
DAV:  16    -0.553043393949E+03   -0.93074E-03   -0.58964E-04  8360   0.425E-01    0.453E-02
DAV:  17    -0.553043724520E+03   -0.33057E-03   -0.26524E-04  6744   0.233E-01    0.391E-02
DAV:  18    -0.553044332150E+03   -0.60763E-03   -0.26598E-04  6112   0.329E-01    0.341E-02
DAV:  19    -0.553044650719E+03   -0.31857E-03   -0.20333E-04  6720   0.234E-01    0.278E-02
DAV:  20    -0.553045050690E+03   -0.39997E-03   -0.41506E-04  7088   0.522E-01    0.234E-02
DAV:  21    -0.553045180472E+03   -0.12978E-03   -0.21700E-04  6280   0.271E-01    0.157E-02
DAV:  22    -0.553045262066E+03   -0.81594E-04   -0.90674E-05  5568   0.218E-01    0.104E-02
DAV:  23    -0.553045335964E+03   -0.73898E-04   -0.53325E-05  4968   0.138E-01    0.660E-03
DAV:  24    -0.553045420191E+03   -0.84227E-04   -0.68129E-05  5456   0.764E-02    0.487E-03
DAV:  25    -0.553045460218E+03   -0.40027E-04   -0.44099E-05  4744   0.530E-02    0.413E-03
DAV:  26    -0.553045493789E+03   -0.33571E-04   -0.56241E-06  3336   0.576E-02    0.318E-03
DAV:  27    -0.553045539748E+03   -0.45959E-04   -0.87227E-06  3712   0.414E-02    0.236E-03
DAV:  28    -0.553045566019E+03   -0.26271E-04   -0.11164E-05  3616   0.441E-02    0.185E-03
DAV:  29    -0.553045574833E+03   -0.88143E-05   -0.39812E-06  3400   0.464E-02
   1 F= -.55304557E+03 E0= -.55304557E+03  d E =-.475204E-25  mag=    18.0000

  FREE ENERGIE OF THE ION-ELECTRON SYSTEM (eV)
  ---------------------------------------------------
  free  energy   TOTEN  =      -553.04557483 eV

  energy  without entropy=     -553.04557483  energy(sigma->0) =     -553.04557483

 dipolmoment           0.000000      0.000000      0.052321 electrons x Angstroem
```

The slab's point 3, which is its lowest:

```
       N       E                     dE             d eps       ncg     rms          rms(c)
DAV:   1    -0.501032380088E+03   -0.50103E+03   -0.11403E+03  7840   0.581E+02    0.217E+01
DAV:   2    -0.548290242809E+03   -0.47258E+02   -0.46068E+02 10168   0.151E+02    0.123E+01
DAV:   3    -0.552109600393E+03   -0.38194E+01   -0.45194E+01 10016   0.985E+01    0.704E+00
DAV:   4    -0.552927833386E+03   -0.81823E+00   -0.90826E+00 10064   0.333E+01    0.563E+00
DAV:   5    -0.553034532704E+03   -0.10670E+00   -0.20888E+00 10128   0.166E+01    0.376E+00
DAV:   6    -0.553084832496E+03   -0.50300E-01   -0.71418E-01 10160   0.969E+00    0.276E+00
DAV:   7    -0.553090046954E+03   -0.52145E-02   -0.27835E-01 10080   0.599E+00    0.160E+00
DAV:   8    -0.553093178777E+03   -0.31318E-02   -0.14411E-01 10208   0.479E+00    0.797E-01
DAV:   9    -0.553090735007E+03    0.24438E-02   -0.42378E-02 10040   0.527E+00    0.497E-01
DAV:  10    -0.553087230521E+03    0.35045E-02   -0.22043E-02 10168   0.446E+00    0.349E-01
DAV:  11    -0.553085612034E+03    0.16185E-02   -0.15056E-02  9912   0.329E+00    0.248E-01
DAV:  12    -0.553085899614E+03   -0.28758E-03   -0.10990E-02 10192   0.224E+00    0.160E-01
DAV:  13    -0.553086750810E+03   -0.85120E-03   -0.87335E-03  9896   0.102E+00    0.114E-01
DAV:  14    -0.553087088785E+03   -0.33798E-03   -0.24716E-03  9672   0.571E-01    0.117E-01
DAV:  15    -0.553087145161E+03   -0.56376E-04   -0.59213E-04  8192   0.221E-01    0.127E-01
DAV:  16    -0.553087167570E+03   -0.22409E-04   -0.14892E-04  5392   0.323E-01    0.139E-01
DAV:  17    -0.553087225574E+03   -0.58005E-04   -0.27321E-04  7176   0.728E-01    0.226E-01
DAV:  18    -0.553087395956E+03   -0.17038E-03   -0.68955E-04  8048   0.834E-01    0.554E-02
DAV:  19    -0.553087654973E+03   -0.25902E-03   -0.62342E-04  8848   0.266E-01    0.703E-02
DAV:  20    -0.553087651609E+03    0.33640E-05   -0.14687E-04  7112   0.234E-01    0.536E-02
DAV:  21    -0.553087798898E+03   -0.14729E-03   -0.30140E-05  4296   0.296E-01    0.481E-02
DAV:  22    -0.553087831879E+03   -0.32981E-04   -0.94373E-05  5840   0.354E-01    0.196E-02
DAV:  23    -0.553087910981E+03   -0.79102E-04   -0.20294E-04  6752   0.161E-01    0.185E-02
DAV:  24    -0.553087947319E+03   -0.36339E-04   -0.13324E-04  5808   0.111E-01    0.187E-02
DAV:  25    -0.553087969500E+03   -0.22181E-04   -0.12415E-05  3880   0.893E-02    0.157E-02
DAV:  26    -0.553088046549E+03   -0.77049E-04   -0.35575E-05  4488   0.228E-01    0.145E-02
DAV:  27    -0.553088059932E+03   -0.13383E-04   -0.24008E-05  4288   0.113E-01    0.187E-02
DAV:  28    -0.553088068566E+03   -0.86343E-05   -0.28024E-05  4104   0.919E-02
   1 F= -.55308807E+03 E0= -.55308807E+03  d E =-.393924E-26  mag=    18.0000

  FREE ENERGIE OF THE ION-ELECTRON SYSTEM (eV)
  ---------------------------------------------------
  free  energy   TOTEN  =      -553.08806857 eV

  energy  without entropy=     -553.08806857  energy(sigma->0) =     -553.08806857

 dipolmoment           0.000000      0.000000      0.032637 electrons x Angstroem

 POSITION                                       TOTAL-FORCE (eV/Angst)
 -----------------------------------------------------------------------------------
      3.03570      2.95313      6.98626         0.020043     -0.114642     -0.035188
      0.04954      2.84141      7.06412         0.018468      0.026082     -0.022789
      0.13925      4.13258      9.17510        -0.029057     -0.057338      0.029042
      1.63898      1.82061      9.41756        -0.066505      0.029009      0.052887
      4.36124      1.91991      9.40028        -0.056335     -0.122826     -0.069032
      2.97009      4.00672      9.27150        -0.018514      0.054473      0.060753
      4.36799      3.24273     11.64735         0.111354      0.530417     -0.059460
      2.93830      1.05921     11.71086         0.200481     -0.058123      0.044594
      1.62607      3.16097     11.78941         0.026056     -0.122248     -0.324494
      0.19638      0.97744     11.85292        -0.018601     -0.066020     -0.148243
      1.60578      0.12281     14.09014        -0.005782     -0.138013     -0.001657
      0.23717      2.27894     14.11401         0.003205      0.088728      0.109465
      2.92554      2.28133     14.12951         0.075415     -0.022350     -0.055119
      4.47002      0.07870     14.17847         0.085314      0.041634     -0.075196
      4.48288      1.37131     16.27195        -0.075623     -0.096465      0.052642
     -1.15469      5.43401     16.32091        -0.039769     -0.114639      0.281598
      1.53368      5.43639     16.33640        -0.069645     -0.142841     -0.016798
      1.58424      1.32721     16.36028        -0.006158      0.020835      0.047701
      2.99211      0.49189     18.59108        -0.019194      0.147705      0.027458
      0.17810      4.62020     18.78229         0.100943      0.042916      0.039142
      0.22579      0.45385     18.69081        -0.067283     -0.035907     -0.007991
      3.05768      4.48787     18.87062        -0.001494     -0.130599      0.020843
      3.10081      5.69535     20.97169        -0.034916      0.111033      0.067422
      0.16966      5.72660     21.00863         0.096853      0.006689     -0.045509
      4.39462      3.21186      8.08730        -0.015826     -0.049126      0.086316
      1.56027      3.40675      8.00319         0.044096      0.007373     -0.046370
      2.96700      2.57455     10.53912         0.267863     -0.033056     -0.003944
      1.65089      1.65094     12.90339        -0.050959      0.413234     -0.372666
      3.05910      0.77383     15.20704        -0.118519     -0.052541      0.150281
      0.13092      0.67618     15.24338         0.104115      0.025124     -0.054628
      0.12009      6.06274     17.56656         0.257959      0.036594     -0.007085
     -1.20826      5.38951     19.97634        -0.235482     -0.043368     -0.092058
      0.13368      2.55224     10.53402        -0.095881     -0.010842      0.101242
      4.43090      1.70676     12.94918         0.022449     -0.024244     -0.124960
      3.09382      5.99962     17.50795        -0.083091      0.044349      0.098384
      1.61586      5.22729     19.95244         0.090954     -0.012626     -0.124527
      0.28966      6.11222      9.29780        -0.011686      0.011373     -0.016778
      4.45404      5.24275     11.75014        -0.403649     -0.183364      0.443215
      0.88542      3.85767     15.22521         0.004951      0.018612     -0.020096
      3.03544      2.49632     18.68507        -0.006550     -0.025002      0.011601
 -----------------------------------------------------------------------------------
    total drift:                               -0.006521      0.005187     -0.145196

 magnetization (x)

# of ion       s       p       d       f       tot
--------------------------------------------------
    1        0.001  -0.063   0.006   0.000  -0.056
    2        0.002  -0.028   0.005   0.000  -0.021
    3       -0.002  -0.010   0.002   0.000  -0.011
    4        0.006  -0.024   0.002   0.000  -0.015
    5       -0.003  -0.111   0.003   0.000  -0.110
    6        0.004  -0.033   0.003   0.000  -0.025
    7       -0.011  -0.074   0.001   0.000  -0.084
    8       -0.002  -0.064   0.003   0.000  -0.063
    9       -0.001  -0.055   0.002   0.000  -0.053
   10       -0.010  -0.058   0.000   0.000  -0.067
   11        0.002  -0.032   0.003   0.000  -0.027
   12       -0.005  -0.046   0.002   0.000  -0.050
   13       -0.002  -0.064   0.003   0.000  -0.064
   14       -0.002  -0.057   0.003   0.000  -0.055
   15       -0.002  -0.058   0.003   0.000  -0.057
   16       -0.002  -0.059   0.003   0.000  -0.059
   17       -0.005  -0.044   0.002   0.000  -0.047
   18        0.002  -0.042   0.003   0.000  -0.038
   19       -0.013  -0.091   0.000   0.000  -0.103
   20        0.003   0.047   0.002   0.000   0.053
   21       -0.003  -0.108   0.004   0.000  -0.107
   22       -0.004   0.032  -0.000   0.000   0.028
   23        0.002   0.149   0.002   0.000   0.153
   24        0.001   0.087   0.002   0.000   0.091
   25        0.025   0.017   2.954  -0.000   2.995
   26        0.036   0.026   3.597   0.001   3.660
   27        0.019   0.024   2.938   0.000   2.982
   28        0.019   0.021   2.881   0.000   2.921
   29        0.020   0.023   2.899   0.001   2.943
   30        0.020   0.023   2.898   0.001   2.942
   31        0.019   0.022   2.901   0.000   2.942
   32        0.022   0.012   2.811  -0.000   2.845
   33        0.001  -0.001  -1.725   0.000  -1.725
   34        0.002  -0.001  -1.715   0.000  -1.714
   35        0.001  -0.001  -1.713   0.000  -1.713
   36       -0.011  -0.004  -1.186   0.000  -1.201
   37        0.010   0.003   0.000   0.000   0.013
   38       -0.002  -0.000  -0.004  -0.000  -0.006
   39       -0.001   0.001  -0.002   0.000  -0.002
   40       -0.005  -0.003  -0.002  -0.000  -0.009
--------------------------------------------------
tot          0.135  -0.644  17.591   0.004  17.086
```

The whole job in r²SCAN+rVV10+U, with the crystal's run, took 151 minutes on a machine with 16 CPU cores. For each point the relaxation's driver returned the following. Its force is the largest on a free atom, after the crystal's are taken off.

| Point | Energy (eV) | Work added back (eV) | Largest force (eV/Å) | Surface energy (J/m²) | Expected further fall (J/m²) | Electronic cycles |
| --- | --- | --- | --- | --- | --- | --- |
| 1 | −552.6912 | 0.0061 | 0.742 | 1.5453 | 0.0815 | 30 |
| 2 | −553.0456 | 0.0206 | 0.285 | 1.4699 | 0.0088 | 29 |
| 3 | −553.0881 | 0.0229 | 0.071 | 1.4610 | 0.0016 | 28 |

At the lowest point, γ = (E_slab + W − N e_crystal)/2A = (−553.0881 + (0.0229) − 40 × (−13.99125))/(2 × 36.11) = 0.09119 eV/Å², or 1.461 J/m². PET-OMat gave 1.164. The largest force on a held atom is 0.63 eV/Å. The relaxation ends here, since a further step is expected to gain under 0.004 J/m².

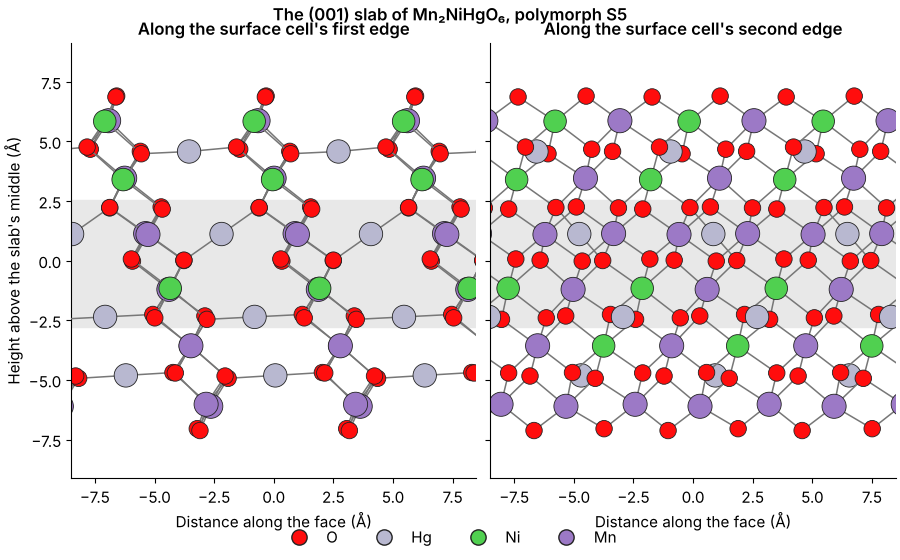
The (001) slab at its lowest point in DFT, seen edge on from two directions, with vacuum above and below. The grey band spans the atoms that were held where the crystal has them.

To test the thickness, the same cut is relaxed in PET-OMat with more repeats and a deeper skin of free atoms, in the cut's own symmetry. It returned:

| Atoms | Thickness (Å) | Energy (eV) | Crystal's energy per atom (eV) | γ (J/m²) |
| --- | --- | --- | --- | --- |
| 40 | 13.94 | −234.5046 | −5.993764 | 1.1639 |
| 60 | 20.89 | −354.5702 | −5.993764 | 1.1217 |
| 80 | 27.84 | −474.5639 | −5.993764 | 1.0954 |

To test the mesh, the first point is run again on 4×4×1, with the crystal on 4×4×4. The crystal's energy and then the slab's:

```
  FREE ENERGIE OF THE ION-ELECTRON SYSTEM (eV)
  ---------------------------------------------------
  free  energy   TOTEN  =      -279.82448975 eV

  energy  without entropy=     -279.82448975  energy(sigma->0) =     -279.82448975

  FREE ENERGIE OF THE ION-ELECTRON SYSTEM (eV)
  ---------------------------------------------------
  free  energy   TOTEN  =      -552.68327081 eV

  energy  without entropy=     -552.68327078  energy(sigma->0) =     -552.68327080
```

With 0.0062 eV of work added back, they give 1.5468 J/m² against 1.5453, a change of +0.0015.

Once relaxed it has O outermost. The atom that moved most is Hg 37, by 2.28 Å. The atoms are numbered in the order of VASP's output. In the table x and y lie in the face and z is the height above the slab's middle, all in Å. The move is from the atom's place in the crystal, and a positive outward move is away from the middle. Neighbours are counted out to the bonds' cutoffs.

| Atom | x | y | z | Move | Outward | Neighbours in the crystal, as cut and relaxed |
| --- | --- | --- | --- | --- | --- | --- |
| O 1 | 3.036 | 2.953 | −7.124 | 0.174 | +0.154 | 3, 2, 2 |
| O 2 | 0.050 | 2.841 | −7.046 | 0.167 | +0.164 | 3, 2, 2 |
| O 3 | 0.139 | 4.133 | −4.935 | 0.154 | +0.147 | 3, 3, 4 |
| O 4 | 1.639 | 1.821 | −4.692 | 0.127 | −0.047 | 3, 3, 4 |
| O 5 | 4.361 | 1.920 | −4.710 | 0.043 | −0.014 | 4, 4, 3 |
| O 6 | 2.970 | 4.007 | −4.838 | 0.166 | +0.139 | 3, 3, 3 |
| O 7 | 4.368 | 3.243 | −2.462 | held |  | 4, 4, 4 |
| O 8 | 2.938 | 1.059 | −2.399 | held |  | 3, 3, 3 |
| O 9 | 1.626 | 3.161 | −2.320 | held |  | 3, 3, 3 |
| O 10 | 0.196 | 0.977 | −2.257 | held |  | 4, 4, 4 |
| O 11 | 1.606 | 0.123 | −0.020 | held |  | 3, 3, 3 |
| O 12 | 0.237 | 2.279 | 0.004 | held |  | 4, 4, 4 |
| O 13 | 2.926 | 2.281 | 0.020 | held |  | 3, 3, 3 |
| O 14 | 4.470 | 0.079 | 0.069 | held |  | 3, 3, 3 |
| O 15 | 4.483 | 1.371 | 2.162 | held |  | 3, 3, 3 |
| O 16 | −1.155 | 5.434 | 2.211 | held |  | 3, 3, 3 |
| O 17 | 1.534 | 5.436 | 2.227 | held |  | 4, 4, 4 |
| O 18 | 1.584 | 1.327 | 2.250 | held |  | 3, 3, 3 |
| O 19 | 2.992 | 0.492 | 4.481 | 0.020 | −0.006 | 4, 4, 4 |
| O 20 | 0.178 | 4.620 | 4.672 | 0.142 | +0.121 | 3, 3, 3 |
| O 21 | 0.226 | 0.454 | 4.581 | 0.084 | −0.049 | 3, 3, 3 |
| O 22 | 3.058 | 4.488 | 4.761 | 0.128 | +0.068 | 4, 4, 4 |
| O 23 | 3.101 | 5.695 | 6.862 | 0.161 | −0.092 | 4, 2, 2 |
| O 24 | 0.170 | 5.727 | 6.899 | 0.095 | −0.071 | 3, 2, 2 |
| Mn 25 | 4.395 | 3.212 | −6.023 | 0.375 | +0.170 | 6, 5, 5 |
| Mn 26 | 1.560 | 3.407 | −6.107 | 0.298 | +0.290 | 6, 5, 5 |
| Mn 27 | 2.967 | 2.575 | −3.571 | 0.079 | +0.058 | 6, 6, 6 |
| Mn 28 | 1.651 | 1.651 | −1.206 | held |  | 6, 6, 6 |
| Mn 29 | 3.059 | 0.774 | 1.097 | held |  | 6, 6, 6 |
| Mn 30 | 0.131 | 0.676 | 1.134 | held |  | 6, 6, 6 |
| Mn 31 | 0.120 | 6.063 | 3.457 | 0.020 | +0.020 | 6, 6, 6 |
| Mn 32 | −1.208 | 5.390 | 5.867 | 0.280 | +0.123 | 6, 5, 5 |
| Ni 33 | 0.134 | 2.552 | −3.576 | 0.042 | +0.017 | 6, 6, 6 |
| Ni 34 | 4.431 | 1.707 | −1.161 | held |  | 6, 6, 6 |
| Ni 35 | 3.094 | 6.000 | 3.398 | 0.014 | +0.007 | 6, 6, 6 |
| Ni 36 | 1.616 | 5.227 | 5.843 | 0.063 | +0.053 | 6, 5, 5 |
| Hg 37 | 1.709 | −0.153 | −4.812 | 2.279 | −1.023 | 2, 1, 2 |
| Hg 38 | 4.454 | 5.243 | −2.360 | held |  | 2, 2, 2 |
| Hg 39 | 0.885 | 3.858 | 1.115 | held |  | 2, 2, 2 |
| Hg 40 | 3.035 | 2.496 | 4.575 | 0.052 | −0.015 | 2, 2, 2 |

These are the cut slab's bonds that have an atom within 2 Å of the outermost ones, with the same pairs of atoms after relaxing.

| Bond | Count | Mean and range as cut (Å) | Relaxed (Å) |
| --- | --- | --- | --- |
| Mn–O | 15 | 1.908 (1.85 to 1.96) | 1.916 (1.75 to 2.13) |
| Ni–O | 5 | 2.022 (2.00 to 2.04) | 1.933 (1.86 to 2.05) |

No surface stress is taken from this slab, since a held atom is under more than 0.5 eV/Å or has lost a neighbour.

By Tersoff and Hamann's rule, an STM's current follows the density of the states between the Fermi level and the bias, at the tip. The tip is set to follow the density that those states have on average 2.5 Å above the outermost atom, or 8 times their largest near 5 Å if that is more. From VASP's partial densities the program returned:

| States | Window on the slab's zero (eV) | Levels in it | Density followed (e/Å³) | Lowest and highest tip (Å) | Corrugation (Å) |
| --- | --- | --- | --- | --- | --- |
| filled | −2.26 to −1.75 | 21 | 2.06e−05 | 0.88 and 2.80 | 1.92 |
| empty | −1.12 to −0.61 | 4 | 6.01e−06 | −1.42 and 2.85 | 4.27 |

The tip is kept between −2.0 and 5 Å. An image that rests on few levels depends on the k-mesh. A crystal with a gap would have to be doped, or be a thin film on a conductor, to be imaged.

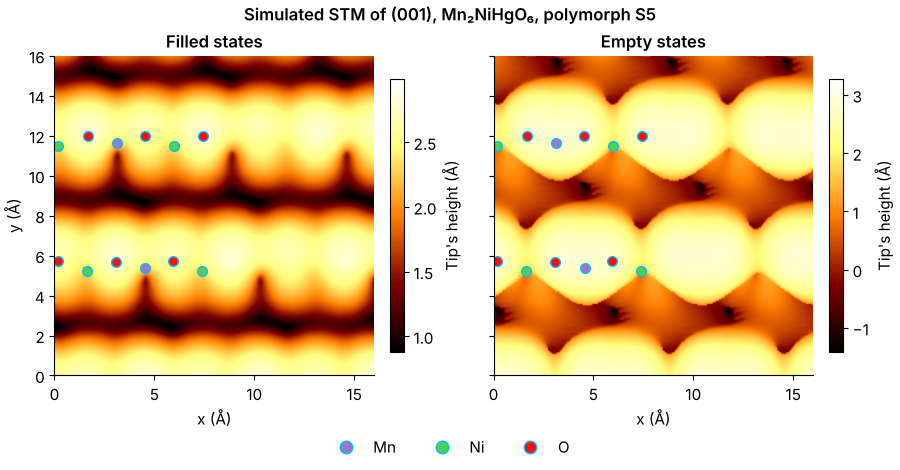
The (001) slab's upper side in a simulated constant-current STM, from its filled and empty states within 0.5 eV of the gap. Heights are from the outermost atom, and the atoms within 1.2 Å of that are marked in the left half.

### What the slabs give

| Face | DFT (J/m²) | PET-OMat (J/m²) | Ratio | 2γ in DFT (meV/Å²) |
| --- | --- | --- | --- | --- |
| (−1 1 1) | 0.817 | 0.704 | 1.16 | 102.0 |
| (0 1 −1) | 1.000 | 0.763 | 1.31 | 124.8 |
| (001) | 1.461 | 1.164 | 1.26 | 182.4 |

The errors of (−1 1 1) in J/m² are 0.000 for further relaxation, 0.000 for the thickness and 0.002 for the mesh, which combine as √(0.000² + 0.000² + 0.002²) = 0.002 (rounded up to 0.01). The errors of (0 1 −1) in J/m² are 0.001 for further relaxation, 0.040 for the thickness and 0.002 for the mesh, which combine as √(0.001² + 0.040² + 0.002²) = 0.040. The errors of (001) in J/m² are 0.002 for further relaxation, 0.069 for the thickness and 0.002 for the mesh, which combine as √(0.002² + 0.069² + 0.002²) = 0.069. The mesh's was found on (001), and is taken for every face. The error bars cover further relaxation, the thickness and the mesh. They don't cover any difference between the slab's and the crystal's filling of the orbitals or the functional's own error.

The least work that parts the crystal along (−1 1 1) is that of making two faces, 2γ = 1.635 J/m². A real crack takes more.

### Result

Of the 3 faces calculated in r²SCAN+rVV10+U, the lowest is (−1 1 1) at 0.82 ± 0.01 J/m², with O, Ni and Mn outermost. Its cut breaks 4 Mn–O bonds and 2 Ni–O bonds in each surface cell. Making two such faces takes 2γ = 1.63 J/m², or 102 meV/Å². Next come (0 1 −1) at 1.00 ± 0.04 and (001) at 1.46 ± 0.07 J/m². PET-OMat gives 0.70, 0.76 and 1.16 for these. The error bars cover further relaxation, the thickness and the mesh. They don't cover any difference between the slab's and the crystal's filling of the orbitals or the functional's own error. In PET-OMat the 11 faces run from 0.70 to 1.23 J/m².

By PET-OMat's energies the equilibrium crystal has the most area on (−1 1 1) (31% of its area), (0 1 −1) (28%) and (010) (12%), with a mean of 0.85 J/m².

### Limits

The faces are clean, in vacuum and at 0 K, and have the crystal's own composition. A rearrangement that one shake missed, a reconstruction in a larger cell, another termination or adsorbed molecules could lower them. The two sides of (0 1 −1) differ, so its energy is their mean. The two sides of (001) differ, so its energy is their mean. In the (0 1 −1) slab 1 moment ended over 0.7 μB from the crystal's. In the (001) slab 1 moment ended over 0.7 μB from the crystal's. In PET-OMat an atom moves over 2 Å on (011) and (1 −1 0), which may be a reaction. DFT didn't check that, and the ranking depends on it. Spin–orbit coupling is left out, though it is strong in Hg. PET-OMat's test of the thickness didn't settle on (0 1 −1), so that part of its error bar is unsure.

## Band edges against the vacuum of Mn₂NiHgO₆, polymorph S5

### Set-up

The slabs are cut from polymorph S5, as DFT relaxed it. Some spins start up and the others down, as in the lowest order that fits the crystal's cell. No other order or filling of the orbitals was tried in the slabs. U is 1.8 eV on Mn and 3.2 eV on Ni, as calculated for polymorph S2. The crystal's cell and atoms were relaxed without U, and are kept. The slabs are those of the surface energies, with the same indices.

A crystal's levels have no zero of their own, so a slab ties them to the vacuum. A thin slab's own levels are moved by its faces and by confinement, so the crystal's edges are carried into it instead, by the potential at the cores of the atoms in its middle. The ionisation energy runs from the valence top to the vacuum, and the electron affinity from the conduction bottom. Both depend on the face, through its dipole.

### The crystal

In r²SCAN+rVV10+U on a 4×4×4 mesh, VASP printed the potential at each atom's core, and the levels at the k-points of the two edges:

```
 average (electrostatic) potential at core
       1-120.2848       2-119.8039       3-119.7883       4-119.8039       5-120.0943
       6-120.2848       7-119.7883       8-119.9249       9-120.0943      10-120.6359
      11-120.6359      12-119.9249      13 -96.7940      14 -96.8179      15 -96.7940
      16 -96.8179      17 -88.8882      18 -88.8882      19 -96.5137      20 -96.4732

 spin component 2
 k-point    30 :       0.0000    0.2500    0.5000
  band No.  band energies     occupation 
     98       2.8512      1.00000
     99       3.2357      1.00000
    100       3.4266      1.00000
    101       5.7236      0.00000
    102       5.8462      0.00000
    103       6.1095      0.00000

 spin component 1
 k-point    29 :       0.5000    0.0000    0.5000
  band No.  band energies     occupation 
    106       2.5428      1.00000
    107       2.5857      1.00000
    108       2.7764      1.00000
    109       5.2047      0.00000
    110       5.4163      0.00000
    111       5.4795      0.00000
```

The highest filled level is 3.427 eV and the lowest empty one 5.205, on the crystal's own zero. The gap on this mesh is 1.778 eV.

### The (−1 1 1) face

The slab has 80 atoms in 4 repeats of the crystal, and as cut is 13.5 Å thick. No thicker one was run in DFT.

This is VASP's electrostatic energy of an electron, averaged over planes, on the slab's own zero. Each pair is a height above the slab's middle in Å and the energy in eV.

```
−13.41 5.296; −12.91 5.295; −12.41 5.295; −11.91 5.295; −11.41 5.294; −10.91 5.293; −10.41 5.292; −9.91 5.291; −9.41 5.288; −8.91 5.278; −8.41 5.226; −7.91 4.951; −7.41 3.416; −6.91 −5.219; −6.41 −9.568; −5.91 −4.558; −5.41 −3.812; −4.91 −9.455; −4.41 −4.863; −3.91 2.471; −3.41 0.303; −2.91 −10.007; −2.41 −5.932; −1.91 −3.398; −1.41 −5.573; −0.91 −10.261; −0.41 −0.119; 0.09 2.566; 0.59 −3.966; 1.09 −10.159; 1.59 −3.995; 2.09 −3.622; 2.59 −8.737; 3.09 −6.903; 3.59 2.053; 4.09 1.330; 4.59 −8.749; 5.09 −6.876; 5.59 −3.662; 6.09 −5.741; 6.59 −10.256; 7.09 −0.894; 7.59 4.270; 8.09 5.103; 8.59 5.254; 9.09 5.283; 9.59 5.290; 10.09 5.292; 10.59 5.293; 11.09 5.293; 11.59 5.294; 12.09 5.295; 12.59 5.295; 13.09 5.295; 13.59 5.296
```

The vacuum level, read 1.5 Å from the cell's edge, is 5.295 eV. It changes by 0.001 eV over the next 0.7 Å inward.

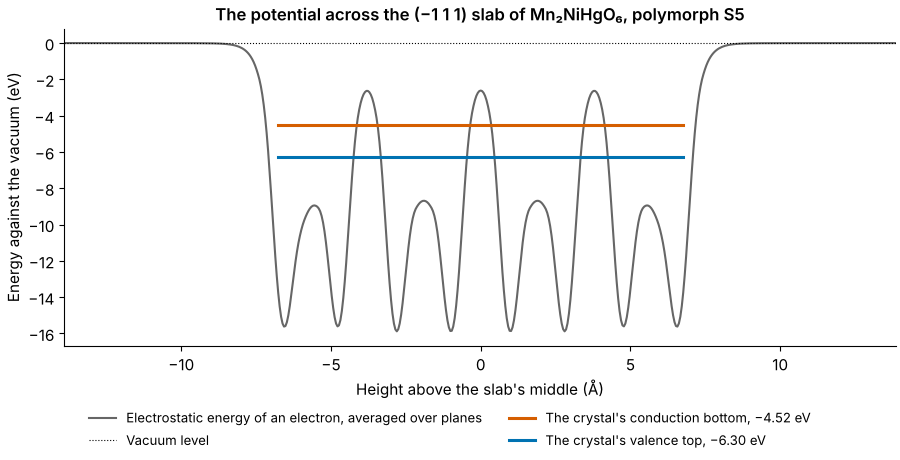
The potential across the (−1 1 1) slab in r²SCAN+rVV10+U, with the crystal's band edges placed on it.

VASP printed the potential at each atom's core, and the levels at the k-points of the slab's highest filled one and its lowest empty one:

```
 average (electrostatic) potential at core
       1-124.0141       2-124.3627       3-123.7965       4-123.9736       5-124.3646
       6-123.9453       7-124.6926       8-124.6699       9-124.6378      10-124.5695
      11-124.9761      12-124.3852      13-124.3401      14-125.0250      15-124.4869
      16-124.2301      17-124.7331      18-124.2115      19-124.2470      20-124.7215
      21-124.2540      22-124.5273      23-125.0580      24-124.3583      25-124.3583
      26-125.0580      27-124.5272      28-124.2540      29-124.7215      30-124.2470
      31-124.2115      32-124.7331      33-124.2300      34-124.4869      35-125.0250
      36-124.3401      37-124.3851      38-124.9760      39-124.5695      40-124.6377
      41-124.6699      42-124.6925      43-123.9452      44-124.3645      45-123.9736
      46-123.7965      47-124.3626      48-124.0140      49-100.9161      50-100.9061
      51-101.2093      52-101.2442      53-101.2535      54-101.2206      55-101.2247
      56-101.2505      57-101.2505      58-101.2247      59-101.2206      60-101.2534
      61-101.2442      62-101.2092      63-100.9060      64-100.9160      65 -93.5159
      66 -93.4123      67 -93.3314      68 -93.3214      69 -93.3214      70 -93.3311
      71 -93.4127      72 -93.5157      73-100.9276      74-100.8523      75-100.9637
      76-100.8862      77-100.9636      78-100.8862      79-100.9276      80-100.8522

 spin component 2
 k-point     4 :       0.3333    0.5000    0.0000
  band No.  band energies     occupation 
    398      -1.1411      1.00000
    399      -1.1162      1.00000
    400      -1.0876      1.00000
    401       1.3373      0.00000
    402       1.4292      0.00000
    403       1.4633      0.00000

 spin component 1
 k-point     2 :       0.3333    0.0000    0.0000
  band No.  band energies     occupation 
    430      -1.6434      1.00000
    431      -1.5543      1.00000
    432      -1.5504      1.00000
    433       0.4543      0.00000
    434       0.4604      0.00000
    435       0.6804      0.00000
```

The potential at each atom's core, in eV, is compared with that at the same site of the crystal. The atoms marked as inner give the shift between the two zeros, and the others show how far the face's influence reaches.

| Atom | Height (Å) | In the slab | In the crystal | Shift | Inner |
| --- | --- | --- | --- | --- | --- |
| O 1 | −6.76 | −124.014 | −119.925 | −4.089 |  |
| O 5 | −6.73 | −124.365 | −120.285 | −4.080 |  |
| O 2 | −6.72 | −124.363 | −120.636 | −3.727 |  |
| O 4 | −6.61 | −123.974 | −119.804 | −4.170 |  |
| O 6 | −6.57 | −123.945 | −119.788 | −4.157 |  |
| Ni 65 | −6.54 | −93.516 | −88.888 | −4.628 |  |
| O 3 | −6.51 | −123.796 | −120.094 | −3.702 |  |
| Mn 50 | −6.47 | −100.906 | −96.794 | −4.112 |  |
| Mn 49 | −6.47 | −100.916 | −96.818 | −4.098 |  |
| Hg 73 | −5.77 | −100.928 | −96.514 | −4.414 |  |
| Hg 74 | −5.75 | −100.852 | −96.473 | −4.379 |  |
| Ni 66 | −4.82 | −93.412 | −88.888 | −4.524 |  |
| Mn 51 | −4.81 | −101.209 | −96.794 | −4.415 |  |
| O 8 | −4.80 | −124.670 | −120.285 | −4.385 |  |
| O 10 | −4.77 | −124.570 | −120.094 | −4.475 |  |
| O 11 | −4.76 | −124.976 | −120.636 | −4.340 |  |
| Mn 52 | −4.75 | −101.244 | −96.818 | −4.426 |  |
| O 9 | −4.70 | −124.638 | −119.804 | −4.834 |  |
| O 7 | −4.69 | −124.693 | −119.788 | −4.904 |  |
| O 12 | −4.60 | −124.385 | −119.925 | −4.460 |  |
| O 13 | −2.98 | −124.340 | −119.925 | −4.415 | yes |
| O 14 | −2.86 | −125.025 | −120.636 | −4.389 | yes |
| Mn 53 | −2.84 | −101.254 | −96.818 | −4.436 | yes |
| O 15 | −2.84 | −124.487 | −120.094 | −4.393 | yes |
| O 16 | −2.83 | −124.230 | −119.804 | −4.426 | yes |
| O 17 | −2.82 | −124.733 | −120.285 | −4.448 | yes |
| O 18 | −2.81 | −124.212 | −119.788 | −4.423 | yes |
| Mn 54 | −2.79 | −101.221 | −96.794 | −4.427 | yes |
| Ni 67 | −2.78 | −93.331 | −88.888 | −4.443 | yes |
| Hg 75 | −1.90 | −100.964 | −96.514 | −4.450 | yes |
| Hg 76 | −1.90 | −100.886 | −96.473 | −4.413 | yes |
| Ni 68 | −1.02 | −93.321 | −88.888 | −4.433 | yes |
| Mn 55 | −1.00 | −101.225 | −96.794 | −4.431 | yes |
| O 19 | −0.98 | −124.247 | −119.788 | −4.459 | yes |
| O 20 | −0.98 | −124.722 | −120.285 | −4.437 | yes |
| O 21 | −0.96 | −124.254 | −119.804 | −4.450 | yes |
| O 22 | −0.96 | −124.527 | −120.094 | −4.433 | yes |
| Mn 56 | −0.95 | −101.251 | −96.818 | −4.433 | yes |
| O 23 | −0.94 | −125.058 | −120.636 | −4.422 | yes |
| O 24 | −0.82 | −124.358 | −119.925 | −4.433 | yes |
| O 25 | 0.82 | −124.358 | −119.925 | −4.433 | yes |
| O 26 | 0.94 | −125.058 | −120.636 | −4.422 | yes |
| Mn 57 | 0.95 | −101.251 | −96.818 | −4.433 | yes |
| O 27 | 0.96 | −124.527 | −120.094 | −4.433 | yes |
| O 28 | 0.96 | −124.254 | −119.804 | −4.450 | yes |
| O 29 | 0.98 | −124.722 | −120.285 | −4.437 | yes |
| O 30 | 0.98 | −124.247 | −119.788 | −4.459 | yes |
| Mn 58 | 1.00 | −101.225 | −96.794 | −4.431 | yes |
| Ni 69 | 1.02 | −93.321 | −88.888 | −4.433 | yes |
| Hg 77 | 1.90 | −100.964 | −96.514 | −4.450 | yes |
| Hg 78 | 1.90 | −100.886 | −96.473 | −4.413 | yes |
| Ni 70 | 2.78 | −93.331 | −88.888 | −4.443 | yes |
| Mn 59 | 2.79 | −101.221 | −96.794 | −4.427 | yes |
| O 31 | 2.81 | −124.212 | −119.788 | −4.423 | yes |
| O 32 | 2.82 | −124.733 | −120.285 | −4.448 | yes |
| O 33 | 2.83 | −124.230 | −119.804 | −4.426 | yes |
| O 34 | 2.84 | −124.487 | −120.094 | −4.393 | yes |
| Mn 60 | 2.84 | −101.253 | −96.818 | −4.436 | yes |
| O 35 | 2.86 | −125.025 | −120.636 | −4.389 | yes |
| O 36 | 2.98 | −124.340 | −119.925 | −4.415 | yes |
| O 37 | 4.60 | −124.385 | −119.925 | −4.460 |  |
| O 42 | 4.69 | −124.692 | −119.788 | −4.904 |  |
| O 40 | 4.70 | −124.638 | −119.804 | −4.834 |  |
| Mn 61 | 4.75 | −101.244 | −96.818 | −4.426 |  |
| O 38 | 4.76 | −124.976 | −120.636 | −4.340 |  |
| O 39 | 4.77 | −124.570 | −120.094 | −4.475 |  |
| O 41 | 4.80 | −124.670 | −120.285 | −4.385 |  |
| Mn 62 | 4.81 | −101.209 | −96.794 | −4.415 |  |
| Ni 71 | 4.82 | −93.413 | −88.888 | −4.525 |  |
| Hg 80 | 5.75 | −100.852 | −96.473 | −4.379 |  |
| Hg 79 | 5.77 | −100.928 | −96.514 | −4.414 |  |
| Mn 64 | 6.47 | −100.916 | −96.818 | −4.098 |  |
| Mn 63 | 6.47 | −100.906 | −96.794 | −4.112 |  |
| O 46 | 6.51 | −123.796 | −120.094 | −3.702 |  |
| Ni 72 | 6.54 | −93.516 | −88.888 | −4.627 |  |
| O 43 | 6.57 | −123.945 | −119.788 | −4.157 |  |
| O 45 | 6.61 | −123.974 | −119.804 | −4.170 |  |
| O 47 | 6.72 | −124.363 | −120.636 | −3.727 |  |
| O 44 | 6.73 | −124.365 | −120.285 | −4.080 |  |
| O 48 | 6.76 | −124.014 | −119.925 | −4.089 |  |

The 40 inner atoms' mean shift is −4.430 eV, with a scatter of 0.017.

So the crystal's valence top lies at 3.427 + (−4.430) = −1.003 eV on the slab's zero. The ionisation energy is 5.295 − (−1.003) = 6.298 eV. The electron affinity is that less the gap, 6.298 − 1.778 = 4.520 eV.

At each point of the relaxation the driver returned the mean vacuum level and the held cores' mean potential, in eV.

| Point | Vacuum | Cores | Difference |
| --- | --- | --- | --- |
| 1 | 5.352 | −114.406 | 119.758 |
| 2 | 5.322 | −114.409 | 119.731 |
| 3 | 5.295 | −114.382 | 119.677 |

For both energies the error in eV is 0.017 for the inner cores' scatter, 0.054 for the last step of the relaxation and 0.008 for the mesh, which combine as √(0.017² + 0.054² + 0.008²) = 0.057, with the mesh's taken from (001). The slab's highest filled level lies 0.08 eV below the crystal's valence top. Within the atoms' spheres it is 61% O p, 31% Ni d and 4% Mn d, with 45% on the 50% of the atoms that lie within 2.5 Å of the outermost. The slab's lowest empty level lies 0.32 eV below the crystal's conduction bottom. Within the atoms' spheres it is 58% Mn d, 34% O p and 4% Mn p, with 90% on the 50% of the atoms that lie within 2.5 Å of the outermost.

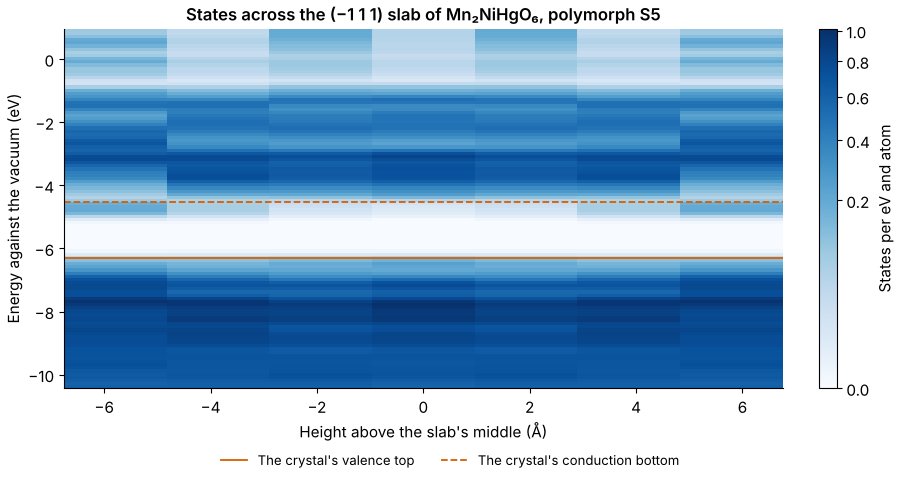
The density of states in slices across the (−1 1 1) slab in r²SCAN+rVV10+U, counting only what lies within the atoms' spheres, with each atom shared between its two nearest slices. It comes from a 3×2×1 mesh with each level broadened by a Gaussian of 0.1 eV, so edges are blurred and a wide band can show false dips. The colour scale is stretched at its low end, so that faint states show.

These are the states per eV and atom near the edges, by slices of height in Å, for the upper half of the slab. Energies are in eV from the crystal's valence top.

| Energy | −1.0 to 1.0 | 1.0 to 2.9 | 2.9 to 4.8 | 4.8 to 6.8 |
| --- | --- | --- | --- | --- |
| −2.48 | 0.831 | 0.792 | 0.834 | 0.761 |
| −2.28 | 0.757 | 0.704 | 0.830 | 0.815 |
| −2.08 | 0.815 | 0.777 | 0.828 | 0.762 |
| −1.88 | 0.934 | 0.864 | 0.895 | 0.797 |
| −1.68 | 0.928 | 0.840 | 0.848 | 0.797 |
| −1.48 | 1.015 | 0.903 | 0.949 | 0.923 |
| −1.28 | 0.779 | 0.699 | 0.823 | 0.900 |
| −1.08 | 0.609 | 0.558 | 0.559 | 0.742 |
| −0.88 | 0.770 | 0.694 | 0.705 | 0.792 |
| −0.68 | 0.540 | 0.462 | 0.563 | 0.727 |
| −0.48 | 0.249 | 0.266 | 0.309 | 0.419 |
| −0.28 | 0.214 | 0.183 | 0.166 | 0.224 |
| −0.08 | 0.168 | 0.138 | 0.113 | 0.118 |
| 0.12 | 0.009 | 0.008 | 0.007 | 0.007 |
| 0.32 | 0.000 | 0.000 | 0.000 | 0.000 |
| 0.52 | 0.000 | 0.000 | 0.000 | 0.000 |
| 0.72 | 0.000 | 0.000 | 0.000 | 0.000 |
| 0.92 | 0.000 | 0.000 | 0.000 | 0.000 |
| 1.12 | 0.000 | 0.000 | 0.000 | 0.000 |
| 1.32 | 0.001 | 0.003 | 0.016 | 0.047 |
| 1.52 | 0.007 | 0.016 | 0.070 | 0.200 |
| 1.72 | 0.017 | 0.026 | 0.068 | 0.174 |
| 1.92 | 0.146 | 0.114 | 0.105 | 0.056 |
| 2.12 | 0.319 | 0.276 | 0.285 | 0.113 |
| 2.32 | 0.491 | 0.440 | 0.464 | 0.183 |
| 2.52 | 0.696 | 0.637 | 0.736 | 0.349 |
| 2.72 | 0.715 | 0.647 | 0.715 | 0.412 |
| 2.92 | 0.713 | 0.618 | 0.657 | 0.574 |
| 3.12 | 0.757 | 0.686 | 0.772 | 0.784 |
| 3.32 | 0.728 | 0.643 | 0.670 | 0.641 |
| 3.52 | 0.289 | 0.298 | 0.361 | 0.610 |
| 3.72 | 0.253 | 0.281 | 0.283 | 0.655 |
| 3.92 | 0.376 | 0.403 | 0.356 | 0.533 |
| 4.12 | 0.482 | 0.509 | 0.483 | 0.506 |

### The (0 1 −1) face

The slab has 60 atoms in 3 repeats of the crystal, and as cut is 15.2 Å thick. No thicker one was run in DFT.

This is VASP's electrostatic energy of an electron, averaged over planes, on the slab's own zero. Each pair is a height above the slab's middle in Å and the energy in eV.

```
−14.22 5.471; −13.72 5.471; −13.22 5.471; −12.72 5.471; −12.22 5.471; −11.72 5.471; −11.22 5.471; −10.72 5.471; −10.22 5.469; −9.72 5.454; −9.22 5.378; −8.72 4.984; −8.22 2.857; −7.72 −6.958; −7.22 −7.699; −6.72 −2.188; −6.22 −2.251; −5.72 −9.098; −5.22 −5.438; −4.72 −1.453; −4.22 −3.984; −3.72 −9.901; −3.22 −0.889; −2.72 0.953; −2.22 −7.557; −1.72 −11.879; −1.22 −0.871; −0.72 1.131; −0.22 −7.379; 0.28 −6.801; 0.78 −1.734; 1.28 −2.684; 1.78 −9.501; 2.28 −2.694; 2.78 1.454; 3.28 −4.727; 3.78 −13.157; 4.28 −2.623; 4.78 1.479; 5.28 −5.316; 5.78 −8.103; 6.28 −2.140; 6.78 −2.562; 7.28 −8.441; 7.78 −3.639; 8.28 4.190; 8.78 5.514; 9.28 5.749; 9.78 5.793; 10.28 5.801; 10.78 5.803; 11.28 5.803; 11.78 5.803; 12.28 5.803; 12.78 5.803; 13.28 5.803; 13.78 5.803; 14.28 5.803
```

The vacuum level, read 1.5 Å from the cell's edge, is 5.471 eV below the slab and 5.803 above it. It changes by 0.000 eV over the next 0.7 Å inward.

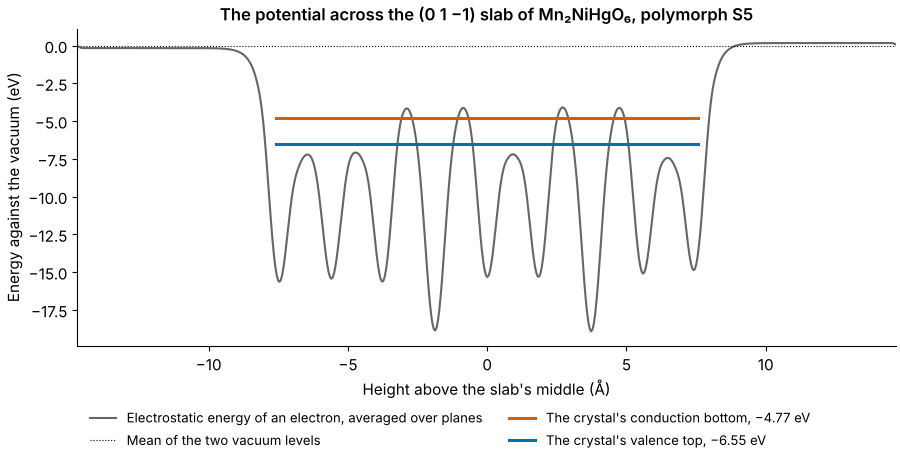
The potential across the (0 1 −1) slab in r²SCAN+rVV10+U, with the crystal's band edges placed on it. The step at the cell's edge is the dipole correction.

VASP printed the potential at each atom's core, and the levels at the k-points of the slab's highest filled one and its lowest empty one:

```
 average (electrostatic) potential at core
       1-123.3268       2-124.0551       3-123.3578       4-124.4032       5-124.5293
       6-124.0553       7-124.5128       8-124.4083       9-124.8719      10-124.2551
      11-124.0419      12-124.5486      13-124.1343      14-124.4613      15-124.3951
      16-124.1322      17-124.6191      18-124.1460      19-124.2489      20-124.9937
      21-124.9586      22-124.2334      23-124.1464      24-124.6372      25-124.0964
      26-124.5004      27-124.4035      28-124.1408      29-124.6981      30-124.4277
      31-124.2650      32-124.8718      33-124.4434      34-123.3656      35-124.2687
      36-123.3049      37 -99.6779      38-100.6564      39-101.0578      40-101.0595
      41-101.1822      42-101.1423      43-101.1330      44-101.1265      45-101.1472
      46-101.1683      47-101.2103      48-100.5445      49 -93.1681      50 -93.1630
      51 -93.2282      52 -93.2266      53 -93.0555      54 -94.4450      55-100.8313
      56-100.7460      57-100.8299      58-100.8140      59-100.8591      60-100.7292

 spin component 2
 k-point     3 :       0.5000    0.0000    0.0000
  band No.  band energies     occupation 
    297      -1.0848      1.00000
    298      -0.9804      1.00000
    299      -0.7515      1.00000
    300      -0.1047      0.00000
    301       1.6654      0.00000
    302       1.7060      0.00000

 spin component 2
 k-point     6 :       0.5000    0.3333    0.0000
  band No.  band energies     occupation 
    297      -1.0504      1.00000
    298      -0.9637      1.00000
    299      -0.7516      1.00000
    300      -0.1088      0.00000
    301       1.6247      0.00000
    302       1.7073      0.00000
```

The potential at each atom's core, in eV, is compared with that at the same site of the crystal. The atoms marked as inner give the shift between the two zeros, and the others show how far the face's influence reaches.

| Atom | Height (Å) | In the slab | In the crystal | Shift | Inner |
| --- | --- | --- | --- | --- | --- |
| O 1 | −7.62 | −123.327 | −119.788 | −3.538 |  |
| O 3 | −7.54 | −123.358 | −120.094 | −3.263 |  |
| Mn 37 | −7.53 | −99.678 | −96.818 | −2.860 |  |
| O 4 | −7.48 | −124.403 | −119.788 | −4.615 |  |
| O 2 | −7.47 | −124.055 | −120.094 | −3.961 |  |
| Mn 38 | −7.34 | −100.656 | −96.818 | −3.839 |  |
| Hg 55 | −6.68 | −100.831 | −96.514 | −4.318 |  |
| O 5 | −5.74 | −124.529 | −120.285 | −4.245 |  |
| Ni 49 | −5.66 | −93.168 | −88.888 | −4.280 |  |
| O 6 | −5.61 | −124.055 | −119.804 | −4.251 |  |
| Mn 39 | −5.59 | −101.058 | −96.794 | −4.264 |  |
| O 7 | −5.56 | −124.513 | −119.925 | −4.588 |  |
| O 8 | −5.42 | −124.408 | −120.636 | −3.772 |  |
| Hg 56 | −4.57 | −100.746 | −96.473 | −4.273 |  |
| O 10 | −3.77 | −124.255 | −119.925 | −4.330 |  |
| O 9 | −3.76 | −124.872 | −120.636 | −4.236 |  |
| Mn 40 | −3.75 | −101.059 | −96.794 | −4.266 |  |
| Ni 50 | −3.75 | −93.163 | −88.888 | −4.275 |  |
| O 11 | −3.73 | −124.042 | −119.804 | −4.238 |  |
| O 12 | −3.64 | −124.549 | −120.285 | −4.264 |  |
| O 13 | −1.98 | −124.134 | −119.788 | −4.346 | yes |
| Mn 41 | −1.93 | −101.182 | −96.818 | −4.364 | yes |
| O 14 | −1.90 | −124.461 | −120.094 | −4.367 | yes |
| Hg 57 | −1.87 | −100.830 | −96.514 | −4.316 | yes |
| O 15 | −1.85 | −124.395 | −120.094 | −4.301 | yes |
| Mn 42 | −1.82 | −101.142 | −96.818 | −4.324 | yes |
| O 16 | −1.77 | −124.132 | −119.788 | −4.344 | yes |
| O 17 | −0.13 | −124.619 | −120.285 | −4.334 | yes |
| Mn 43 | 0.00 | −101.133 | −96.794 | −4.339 | yes |
| O 18 | 0.00 | −124.146 | −119.804 | −4.342 | yes |
| O 19 | 0.01 | −124.249 | −119.925 | −4.324 | yes |
| O 20 | 0.01 | −124.994 | −120.636 | −4.358 | yes |
| Ni 51 | 0.02 | −93.228 | −88.888 | −4.340 | yes |
| Hg 58 | 0.92 | −100.814 | −96.473 | −4.341 | yes |
| Ni 52 | 1.82 | −93.227 | −88.888 | −4.338 | yes |
| O 21 | 1.84 | −124.959 | −120.636 | −4.323 | yes |
| O 22 | 1.84 | −124.233 | −119.925 | −4.309 | yes |
| O 23 | 1.85 | −124.146 | −119.804 | −4.343 | yes |
| Mn 44 | 1.85 | −101.126 | −96.794 | −4.332 | yes |
| O 24 | 1.98 | −124.637 | −120.285 | −4.352 | yes |
| O 25 | 3.65 | −124.096 | −119.788 | −4.308 |  |
| Mn 45 | 3.69 | −101.147 | −96.818 | −4.329 |  |
| O 26 | 3.70 | −124.500 | −120.094 | −4.406 |  |
| Hg 59 | 3.72 | −100.859 | −96.514 | −4.345 |  |
| O 27 | 3.75 | −124.403 | −120.094 | −4.309 |  |
| Mn 46 | 3.79 | −101.168 | −96.818 | −4.350 |  |
| O 28 | 3.84 | −124.141 | −119.788 | −4.352 |  |
| O 29 | 5.45 | −124.698 | −120.285 | −4.413 |  |
| O 30 | 5.52 | −124.428 | −119.804 | −4.624 |  |
| Mn 47 | 5.58 | −101.210 | −96.794 | −4.416 |  |
| O 31 | 5.63 | −124.265 | −119.925 | −4.340 |  |
| O 32 | 5.63 | −124.872 | −120.636 | −4.236 |  |
| Ni 53 | 5.68 | −93.055 | −88.888 | −4.167 |  |
| Hg 60 | 6.55 | −100.729 | −96.473 | −4.256 |  |
| Mn 48 | 7.30 | −100.544 | −96.794 | −3.751 |  |
| Ni 54 | 7.39 | −94.445 | −88.888 | −5.557 |  |
| O 35 | 7.43 | −124.269 | −119.804 | −4.465 |  |
| O 33 | 7.46 | −124.443 | −120.636 | −3.807 |  |
| O 34 | 7.50 | −123.366 | −119.925 | −3.441 |  |
| O 36 | 7.56 | −123.305 | −120.285 | −3.020 |  |

The 20 inner atoms' mean shift is −4.337 eV, with a scatter of 0.017 about a slope that, if it went on, would drop 0.01 eV from the middle to a side.

So the crystal's valence top lies at 3.427 + (−4.337) = −0.910 eV on the slab's zero. The ionisation energy is 5.637 − (−0.910) = 6.547 eV, as the mean of 6.38 below and 6.71 above. The electron affinity is that less the gap, 6.547 − 1.778 = 4.769 eV.

At each point of the relaxation the driver returned the mean vacuum level and the held cores' mean potential, in eV.

| Point | Vacuum | Cores | Difference |
| --- | --- | --- | --- |
| 1 | 5.699 | −114.275 | 119.974 |
| 2 | 5.679 | −114.308 | 119.987 |
| 3 | 5.615 | −114.255 | 119.870 |
| 4 | 5.637 | −114.289 | 119.926 |

For both energies the error in eV is 0.017 for the inner cores' scatter, 0.008 for the field inside, 0.056 for the last step of the relaxation and 0.008 for the mesh, which combine as √(0.017² + 0.008² + 0.056² + 0.008²) = 0.060, with the mesh's taken from (001). The slab's highest filled level lies 0.16 eV above the crystal's valence top. Within the atoms' spheres it is 62% O p, 31% Ni d and 3% Mn d, with 84% on the 43% of the atoms that lie within 2.5 Å of the outermost. The slab's lowest empty level lies 0.98 eV below the crystal's conduction bottom. Within the atoms' spheres it is 44% O p, 42% Ni d and 4% Mn d, with 98% on the 43% of the atoms that lie within 2.5 Å of the outermost.

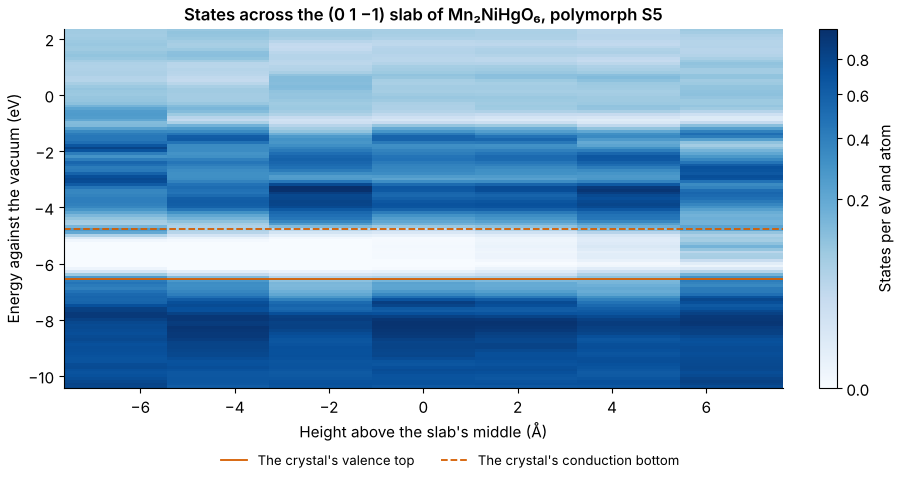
The density of states in slices across the (0 1 −1) slab in r²SCAN+rVV10+U, counting only what lies within the atoms' spheres, with each atom shared between its two nearest slices. It comes from a 4×3×1 mesh with each level broadened by a Gaussian of 0.1 eV, so edges are blurred and a wide band can show false dips. The colour scale is stretched at its low end, so that faint states show.

These are the states per eV and atom near the edges, by slices of height in Å. Energies are in eV from the crystal's valence top.

| Energy | −7.6 to −5.4 | −5.4 to −3.3 | −3.3 to −1.1 | −1.1 to 1.1 | 1.1 to 3.3 | 3.3 to 5.4 | 5.4 to 7.6 |
| --- | --- | --- | --- | --- | --- | --- | --- |
| −2.44 | 0.730 | 0.817 | 0.713 | 0.815 | 0.823 | 0.734 | 0.750 |
| −2.24 | 0.738 | 0.825 | 0.667 | 0.803 | 0.781 | 0.681 | 0.706 |
| −2.04 | 0.753 | 0.902 | 0.714 | 0.892 | 0.821 | 0.720 | 0.775 |
| −1.84 | 0.746 | 0.924 | 0.799 | 0.930 | 0.904 | 0.834 | 0.846 |
| −1.64 | 0.757 | 0.889 | 0.837 | 0.960 | 0.951 | 0.881 | 0.924 |
| −1.44 | 0.844 | 0.918 | 0.868 | 0.936 | 0.919 | 0.845 | 0.916 |
| −1.24 | 0.901 | 0.828 | 0.725 | 0.713 | 0.696 | 0.679 | 0.846 |
| −1.04 | 0.839 | 0.718 | 0.535 | 0.649 | 0.626 | 0.597 | 0.687 |
| −0.84 | 0.563 | 0.723 | 0.521 | 0.858 | 0.756 | 0.471 | 0.726 |
| −0.64 | 0.559 | 0.496 | 0.274 | 0.488 | 0.436 | 0.304 | 0.686 |
| −0.44 | 0.477 | 0.368 | 0.171 | 0.273 | 0.241 | 0.186 | 0.431 |
| −0.24 | 0.427 | 0.318 | 0.138 | 0.213 | 0.189 | 0.171 | 0.349 |
| −0.04 | 0.419 | 0.270 | 0.114 | 0.153 | 0.139 | 0.146 | 0.412 |
| 0.16 | 0.087 | 0.033 | 0.012 | 0.014 | 0.021 | 0.062 | 0.154 |
| 0.36 | 0.001 | 0.000 | 0.000 | 0.000 | 0.001 | 0.005 | 0.008 |
| 0.56 | 0.000 | 0.000 | 0.000 | 0.000 | 0.000 | 0.000 | 0.004 |
| 0.76 | 0.000 | 0.000 | 0.000 | 0.000 | 0.001 | 0.004 | 0.070 |
| 0.96 | 0.000 | 0.000 | 0.000 | 0.000 | 0.000 | 0.003 | 0.045 |
| 1.16 | 0.000 | 0.000 | 0.000 | 0.000 | 0.001 | 0.009 | 0.159 |
| 1.36 | 0.000 | 0.000 | 0.000 | 0.000 | 0.000 | 0.004 | 0.073 |
| 1.56 | 0.058 | 0.014 | 0.003 | 0.002 | 0.004 | 0.011 | 0.063 |
| 1.76 | 0.260 | 0.067 | 0.045 | 0.034 | 0.056 | 0.117 | 0.212 |
| 1.96 | 0.071 | 0.074 | 0.259 | 0.160 | 0.171 | 0.240 | 0.161 |
| 2.16 | 0.102 | 0.157 | 0.449 | 0.245 | 0.289 | 0.449 | 0.170 |
| 2.36 | 0.208 | 0.305 | 0.540 | 0.416 | 0.432 | 0.524 | 0.183 |
| 2.56 | 0.360 | 0.579 | 0.766 | 0.679 | 0.689 | 0.766 | 0.299 |
| 2.76 | 0.409 | 0.626 | 0.811 | 0.661 | 0.674 | 0.771 | 0.434 |
| 2.96 | 0.380 | 0.520 | 0.780 | 0.537 | 0.569 | 0.765 | 0.525 |
| 3.16 | 0.367 | 0.479 | 0.977 | 0.650 | 0.743 | 0.932 | 0.507 |
| 3.36 | 0.628 | 0.476 | 0.766 | 0.520 | 0.565 | 0.648 | 0.337 |
| 3.56 | 0.776 | 0.325 | 0.257 | 0.220 | 0.228 | 0.278 | 0.698 |
| 3.76 | 0.571 | 0.315 | 0.326 | 0.329 | 0.305 | 0.288 | 0.654 |
| 3.96 | 0.418 | 0.364 | 0.488 | 0.368 | 0.349 | 0.418 | 0.708 |
| 4.16 | 0.552 | 0.450 | 0.551 | 0.425 | 0.452 | 0.572 | 0.462 |

### The (001) face

The slab has 40 atoms in 2 repeats of the crystal, and as cut is 13.9 Å thick. No thicker one was run in DFT.

This is VASP's electrostatic energy of an electron, averaged over planes, on the slab's own zero. Each pair is a height above the slab's middle in Å and the energy in eV.

```
−13.61 5.594; −13.11 5.594; −12.61 5.594; −12.11 5.594; −11.61 5.594; −11.11 5.595; −10.61 5.595; −10.11 5.595; −9.61 5.595; −9.11 5.589; −8.61 5.554; −8.11 5.328; −7.61 3.805; −7.11 −1.673; −6.61 −1.870; −6.11 −4.898; −5.61 −3.758; −5.11 −7.950; −4.61 −10.342; −4.11 −3.581; −3.61 −4.882; −3.11 −3.765; −2.61 −9.364; −2.11 −9.415; −1.61 −3.837; −1.11 −4.100; −0.61 −1.304; −0.11 −7.458; 0.39 −5.822; 0.89 −8.602; 1.39 −8.141; 1.89 −6.309; 2.39 −6.718; 2.89 −1.418; 3.39 −4.290; 3.89 −3.972; 4.39 −9.653; 4.89 −8.602; 5.39 −3.135; 5.89 −4.018; 6.39 −1.338; 6.89 −1.497; 7.39 3.884; 7.89 5.471; 8.39 5.705; 8.89 5.743; 9.39 5.750; 9.89 5.752; 10.39 5.754; 10.89 5.755; 11.39 5.755; 11.89 5.756; 12.39 5.756; 12.89 5.757; 13.39 5.757
```

The vacuum level, read 1.5 Å from the cell's edge, is 5.594 eV below the slab and 5.756 above it. It changes by 0.000 eV over the next 0.7 Å inward.

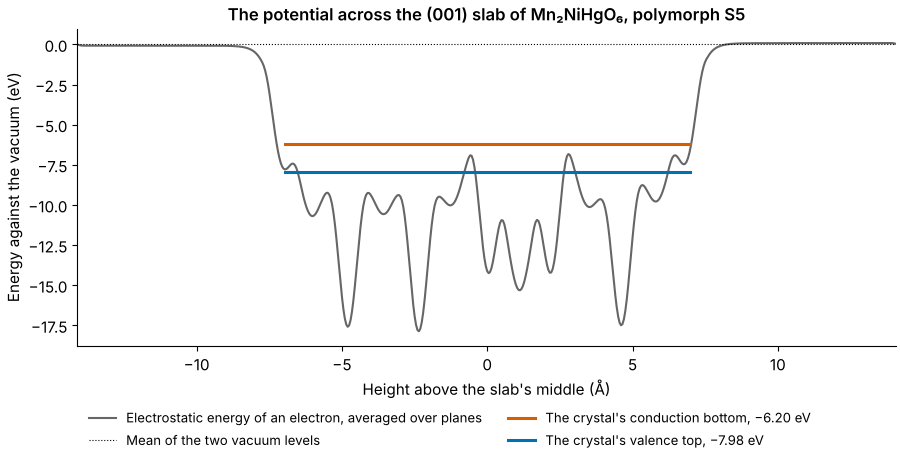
The potential across the (001) slab in r²SCAN+rVV10+U, with the crystal's band edges placed on it.

VASP printed the potential at each atom's core, and the levels at the k-points of the slab's highest filled one and its lowest empty one:

```
 average (electrostatic) potential at core
       1-124.6919       2-124.4125       3-126.1247       4-126.1839       5-125.4168
       6-125.1540       7-126.1429       8-125.4391       9-125.2331      10-126.1154
      11-125.8048      12-126.3500      13-125.6409      14-125.5281      15-125.5146
      16-125.6361      17-126.3371      18-125.8181      19-126.0955      20-125.3858
      21-125.6836      22-126.1324      23-124.5118      24-124.7272      25-101.6435
      26-100.8888      27-102.4254      28-102.4614      29-102.5406      30-102.5494
      31-102.5238      32-101.5645      33 -94.7158      34 -94.6416      35 -94.6673
      36 -95.6897      37-102.7569      38-102.5909      39-102.2014      40-102.4719

 spin component 1
 k-point     1 :       0.0000    0.0000    0.0000
  band No.  band energies     occupation 
    215      -1.9896      1.00000
    216      -1.8479      1.00000
    217      -1.7619      1.00000
    218      -0.3630      0.00000
    219      -0.2512      0.00000
    220      -0.1838      0.00000

 spin component 2
 k-point     2 :       0.3333    0.0000    0.0000
  band No.  band energies     occupation 
    197      -2.6418      1.00000
    198      -2.5190      1.00000
    199      -2.4627      1.00000
    200      -1.1104      0.00000
    201       0.1598      0.00000
    202       0.2944      0.00000
```

The potential at each atom's core, in eV, is compared with that at the same site of the crystal. The atoms marked as inner give the shift between the two zeros, and the others show how far the face's influence reaches.

| Atom | Height (Å) | In the slab | In the crystal | Shift | Inner |
| --- | --- | --- | --- | --- | --- |
| O 1 | −7.12 | −124.692 | −120.094 | −4.598 |  |
| O 2 | −7.05 | −124.412 | −119.788 | −4.624 |  |
| Mn 26 | −6.11 | −100.889 | −96.818 | −4.071 |  |
| Mn 25 | −6.02 | −101.644 | −96.818 | −4.826 |  |
| O 3 | −4.93 | −126.125 | −119.788 | −6.336 |  |
| O 6 | −4.84 | −125.154 | −120.094 | −5.060 |  |
| Hg 37 | −4.81 | −102.757 | −96.473 | −6.284 |  |
| O 5 | −4.71 | −125.417 | −120.636 | −4.781 |  |
| O 4 | −4.69 | −126.184 | −119.925 | −6.259 |  |
| Ni 33 | −3.58 | −94.716 | −88.888 | −5.828 |  |
| Mn 27 | −3.57 | −102.425 | −96.794 | −5.631 |  |
| O 7 | −2.46 | −126.143 | −120.285 | −5.858 | yes |
| O 8 | −2.40 | −125.439 | −119.804 | −5.635 | yes |
| Hg 38 | −2.36 | −102.591 | −96.514 | −6.077 | yes |
| O 9 | −2.32 | −125.233 | −119.804 | −5.429 | yes |
| O 10 | −2.26 | −126.115 | −120.285 | −5.831 | yes |
| Mn 28 | −1.21 | −102.461 | −96.794 | −5.667 | yes |
| Ni 34 | −1.16 | −94.642 | −88.888 | −5.753 | yes |
| O 11 | −0.02 | −125.805 | −120.094 | −5.710 | yes |
| O 12 | 0.00 | −126.350 | −120.636 | −5.714 | yes |
| O 13 | 0.02 | −125.641 | −119.925 | −5.716 | yes |
| O 14 | 0.07 | −125.528 | −119.788 | −5.740 | yes |
| Mn 29 | 1.10 | −102.541 | −96.818 | −5.723 | yes |
| Hg 39 | 1.12 | −102.201 | −96.473 | −5.728 | yes |
| Mn 30 | 1.13 | −102.549 | −96.818 | −5.732 | yes |
| O 15 | 2.16 | −125.515 | −119.788 | −5.726 | yes |
| O 16 | 2.21 | −125.636 | −119.925 | −5.711 | yes |
| O 17 | 2.23 | −126.337 | −120.636 | −5.701 | yes |
| O 18 | 2.25 | −125.818 | −120.094 | −5.724 | yes |
| Ni 35 | 3.40 | −94.667 | −88.888 | −5.779 |  |
| Mn 31 | 3.46 | −102.524 | −96.794 | −5.730 |  |
| O 19 | 4.48 | −126.096 | −120.285 | −5.811 |  |
| Hg 40 | 4.58 | −102.472 | −96.514 | −5.958 |  |
| O 21 | 4.58 | −125.684 | −119.804 | −5.880 |  |
| O 20 | 4.67 | −125.386 | −119.804 | −5.582 |  |
| O 22 | 4.76 | −126.132 | −120.285 | −5.848 |  |
| Ni 36 | 5.84 | −95.690 | −88.888 | −6.802 |  |
| Mn 32 | 5.87 | −101.564 | −96.794 | −4.770 |  |
| O 23 | 6.86 | −124.512 | −120.636 | −3.876 |  |
| O 24 | 6.90 | −124.727 | −119.925 | −4.802 |  |

The 18 inner atoms' mean shift is −5.732 eV, with a scatter of 0.117 about a slope that, if it went on, would drop 0.07 eV from the middle to a side.

So the crystal's valence top lies at 3.427 + (−5.732) = −2.305 eV on the slab's zero. The ionisation energy is 5.675 − (−2.305) = 7.980 eV, as the mean of 7.90 below and 8.06 above. The electron affinity is that less the gap, 7.980 − 1.778 = 6.202 eV.

To test the mesh, the slab's starting geometry is run on 3×3×1 and on 4×4×1. The cores' potentials and the planar averages, on each in turn:

```
 average (electrostatic) potential at core
       1-124.6255       2-124.4485       3-126.1856       4-126.3088       5-125.3754
       6-125.2324       7-126.2819       8-125.5252       9-125.3387      10-126.2164
      11-125.8976      12-126.4481      13-125.7369      14-125.6143      15-125.5920
      16-125.7528      17-126.4579      18-125.8649      19-126.1823      20-125.4604
      21-125.7161      22-126.2167      23-124.6251      24-124.8249      25-101.6919
      26-100.9882      27-102.5707      28-102.5579      29-102.6288      30-102.6407
      31-102.6685      32-101.6598      33 -94.8503      34 -94.7389      35 -94.8366
      36 -95.7976      37-102.8621      38-102.6852      39-102.3011      40-102.5884

−12.61 5.821; −11.11 5.821; −9.61 5.819; −8.11 5.352; −6.61 −1.857; −5.11 −9.151; −3.61 −4.954; −2.11 −9.488; −0.61 −1.401; 0.89 −8.698; 2.39 −6.745; 3.89 −3.814; 5.39 −2.972; 6.89 −1.413; 8.39 5.743; 9.89 5.818; 11.39 5.818; 12.89 5.818

 average (electrostatic) potential at core
       1-124.6304       2-124.4537       3-126.1908       4-126.3145       5-125.3809
       6-125.2379       7-126.2877       8-125.5309       9-125.3443      10-126.2221
      11-125.9023      12-126.4532      13-125.7420      14-125.6190      15-125.5968
      16-125.7579      17-126.4620      18-125.8685      19-126.1857      20-125.4633
      21-125.7159      22-126.2222      23-124.6135      24-124.8038      25-101.6974
      26-100.9944      27-102.5767      28-102.5637      29-102.6336      30-102.6456
      31-102.6704      32-101.6555      33 -94.8566      34 -94.7441      35 -94.8411
      36 -95.8079      37-102.8680      38-102.6911      39-102.3054      40-102.5911

−12.61 5.809; −11.11 5.811; −9.61 5.811; −8.11 5.344; −6.61 −1.865; −5.11 −9.159; −3.61 −4.961; −2.11 −9.495; −0.61 −1.406; 0.89 −8.702; 2.39 −6.748; 3.89 −3.815; 5.39 −2.971; 6.89 −1.402; 8.39 5.761; 9.89 5.837; 11.39 5.836; 12.89 5.835
```

The vacuum level less the inner cores' mean is 5.819 − (−117.682) = 123.501 eV on the first, and 5.822 − (−117.687) = 123.509 on the second.

At each point of the relaxation the driver returned the mean vacuum level and the held cores' mean potential, in eV.

| Point | Vacuum | Cores | Difference |
| --- | --- | --- | --- |
| 1 | 5.819 | −117.682 | 123.501 |
| 2 | 5.700 | −117.611 | 123.311 |
| 3 | 5.675 | −117.586 | 123.261 |

For both energies the error in eV is 0.117 for the inner cores' scatter, 0.067 for the field inside, 0.050 for the last step of the relaxation and 0.008 for the mesh, which combine as √(0.117² + 0.067² + 0.050² + 0.008²) = 0.144. The slab's highest filled level lies 0.54 eV above the crystal's valence top. Within the atoms' spheres it is 65% O p and 34% Mn d, with 99% on the 45% of the atoms that lie within 2.5 Å of the outermost. The slab's lowest empty level lies 0.58 eV below the crystal's conduction bottom. Within the atoms' spheres it is 47% O p, 38% Ni d and 8% Mn d, with 93% on the 45% of the atoms that lie within 2.5 Å of the outermost.

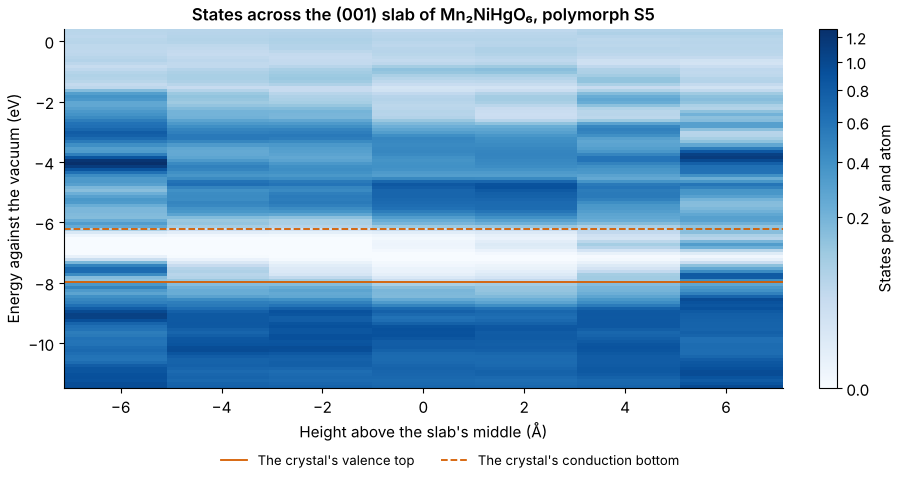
The density of states in slices across the (001) slab in r²SCAN+rVV10+U, counting only what lies within the atoms' spheres, with each atom shared between its two nearest slices. It comes from a 3×3×1 mesh with each level broadened by a Gaussian of 0.1 eV, so edges are blurred and a wide band can show false dips. The colour scale is stretched at its low end, so that faint states show.

These are the states per eV and atom near the edges, by slices of height in Å. Energies are in eV from the crystal's valence top.

| Energy | −7.1 to −5.1 | −5.1 to −3.1 | −3.1 to −1.0 | −1.0 to 1.0 | 1.0 to 3.1 | 3.1 to 5.1 | 5.1 to 7.1 |
| --- | --- | --- | --- | --- | --- | --- | --- |
| −2.46 | 0.600 | 0.786 | 0.767 | 0.667 | 0.669 | 0.799 | 0.699 |
| −2.26 | 0.686 | 0.956 | 0.935 | 0.741 | 0.761 | 0.864 | 0.651 |
| −2.06 | 0.599 | 0.872 | 0.882 | 0.790 | 0.775 | 0.869 | 0.653 |
| −1.86 | 0.610 | 0.850 | 0.917 | 0.859 | 0.810 | 0.767 | 0.632 |
| −1.66 | 0.530 | 0.715 | 0.852 | 0.893 | 0.800 | 0.703 | 0.762 |
| −1.46 | 0.636 | 0.826 | 0.902 | 0.877 | 0.834 | 0.834 | 0.738 |
| −1.26 | 0.929 | 0.823 | 0.793 | 0.640 | 0.684 | 0.839 | 0.746 |
| −1.06 | 1.077 | 0.830 | 0.870 | 0.685 | 0.668 | 0.838 | 0.767 |
| −0.86 | 0.794 | 0.636 | 0.755 | 0.664 | 0.598 | 0.732 | 0.904 |
| −0.66 | 0.511 | 0.523 | 0.503 | 0.339 | 0.282 | 0.421 | 0.896 |
| −0.46 | 0.395 | 0.287 | 0.265 | 0.174 | 0.175 | 0.274 | 0.728 |
| −0.26 | 0.335 | 0.236 | 0.278 | 0.186 | 0.128 | 0.196 | 0.394 |
| −0.06 | 0.347 | 0.159 | 0.158 | 0.088 | 0.100 | 0.158 | 0.270 |
| 0.14 | 0.160 | 0.068 | 0.047 | 0.010 | 0.017 | 0.104 | 0.807 |
| 0.34 | 0.655 | 0.075 | 0.011 | 0.002 | 0.004 | 0.045 | 0.440 |
| 0.54 | 0.487 | 0.039 | 0.005 | 0.000 | 0.001 | 0.009 | 0.142 |
| 0.74 | 0.032 | 0.002 | 0.000 | 0.000 | 0.000 | 0.000 | 0.003 |
| 0.94 | 0.000 | 0.000 | 0.000 | 0.000 | 0.000 | 0.002 | 0.006 |
| 1.14 | 0.000 | 0.000 | 0.000 | 0.001 | 0.006 | 0.062 | 0.217 |
| 1.34 | 0.000 | 0.000 | 0.000 | 0.001 | 0.005 | 0.054 | 0.191 |
| 1.54 | 0.001 | 0.000 | 0.000 | 0.001 | 0.003 | 0.024 | 0.082 |
| 1.74 | 0.081 | 0.032 | 0.023 | 0.035 | 0.037 | 0.053 | 0.148 |
| 1.94 | 0.326 | 0.127 | 0.085 | 0.189 | 0.220 | 0.164 | 0.214 |
| 2.14 | 0.164 | 0.167 | 0.147 | 0.327 | 0.397 | 0.262 | 0.304 |
| 2.34 | 0.182 | 0.361 | 0.374 | 0.532 | 0.586 | 0.317 | 0.215 |
| 2.54 | 0.230 | 0.454 | 0.512 | 0.651 | 0.665 | 0.353 | 0.155 |
| 2.74 | 0.353 | 0.428 | 0.530 | 0.691 | 0.707 | 0.501 | 0.202 |
| 2.94 | 0.218 | 0.424 | 0.515 | 0.714 | 0.760 | 0.551 | 0.362 |
| 3.14 | 0.184 | 0.486 | 0.478 | 0.790 | 0.910 | 0.581 | 0.499 |
| 3.34 | 0.345 | 0.601 | 0.552 | 0.702 | 0.708 | 0.377 | 0.368 |
| 3.54 | 0.430 | 0.364 | 0.354 | 0.313 | 0.314 | 0.289 | 0.405 |
| 3.74 | 0.876 | 0.476 | 0.417 | 0.384 | 0.386 | 0.368 | 0.613 |
| 3.94 | 1.273 | 0.443 | 0.348 | 0.391 | 0.441 | 0.485 | 0.766 |
| 4.14 | 0.867 | 0.274 | 0.261 | 0.395 | 0.471 | 0.591 | 1.128 |

### The hybrid's correction

A semilocal functional usually puts a crystal's filled levels too high and its gap too narrow. The effect of the hybrid HSE06 is found on a thin slab of 20 atoms cut on (001) and relaxed in PET-OMat, and on the crystal. Each is run in both functionals at one geometry, cutoff (500 eV) and mesh, so that those errors cancel. The slab gives the move of the valence top against the vacuum, and the crystal the change of the gap. The hybrid has no U.

The thin slab in r²SCAN+rVV10+U, with its cycles, its levels at the two edges and its planar average:

```
       N       E                     dE             d eps       ncg     rms          rms(c)
DAV:   1    -0.327149415403E+03   -0.32715E+03   -0.17974E+02  1050   0.215E+02    0.654E+01
DAV:   2    -0.370358417029E+03   -0.43209E+02   -0.57785E+02   825   0.499E+02    0.101E+02
DAV:   3    -0.297912081965E+03    0.72446E+02   -0.15343E+02   960   0.281E+02    0.448E+01
DAV:   4    -0.275038240734E+03    0.22874E+02   -0.14467E+01   945   0.112E+02    0.251E+01
DAV:   5    -0.271333630403E+03    0.37046E+01   -0.95051E+00  1035   0.669E+01    0.153E+01
DAV:   6    -0.271389226678E+03   -0.55596E-01   -0.13327E+00  1035   0.994E+00    0.140E+01
DAV:   7    -0.270782237967E+03    0.60699E+00   -0.89436E-01  1035   0.262E+01    0.890E+00
DAV:   8    -0.270797009866E+03   -0.14772E-01   -0.12905E+00  1035   0.155E+01    0.794E+00
DAV:   9    -0.270895222542E+03   -0.98213E-01   -0.86217E-02  1050   0.775E+00    0.811E+00
DAV:  10    -0.270878376658E+03    0.16846E-01   -0.22306E-02  1050   0.315E+00    0.773E+00
DAV:  11    -0.271460960876E+03   -0.58258E+00   -0.37286E-01  1035   0.220E+01    0.649E+00
DAV:  12    -0.271667730013E+03   -0.20677E+00   -0.35321E-01  1080   0.146E+01    0.645E+00
DAV:  13    -0.271682709807E+03   -0.14980E-01   -0.10862E-01  1050   0.536E+00    0.414E+00
DAV:  14    -0.271636699336E+03    0.46010E-01   -0.26773E-01  1035   0.104E+01    0.367E+00
DAV:  15    -0.271642252099E+03   -0.55528E-02   -0.65697E-02  1050   0.278E+00    0.306E+00
DAV:  16    -0.271669610369E+03   -0.27358E-01   -0.10044E-01  1080   0.963E+00    0.455E+00
DAV:  17    -0.271693960365E+03   -0.24350E-01   -0.66196E-01  1050   0.852E+00    0.627E+00
DAV:  18    -0.271754862511E+03   -0.60902E-01   -0.76245E-02   975   0.163E+00    0.633E+00
DAV:  19    -0.271715111938E+03    0.39751E-01   -0.73242E-02  1050   0.267E+00    0.437E+00
DAV:  20    -0.271709846888E+03    0.52651E-02   -0.10809E-01  1065   0.262E+00    0.419E+00
DAV:  21    -0.271701295604E+03    0.85513E-02   -0.23453E-02   975   0.163E+00    0.377E+00
DAV:  22    -0.271701106705E+03    0.18890E-03   -0.10792E-01  1050   0.245E+00    0.402E+00
DAV:  23    -0.271726640968E+03   -0.25534E-01   -0.25417E-02   855   0.738E-01    0.453E+00
DAV:  24    -0.271732766053E+03   -0.61251E-02   -0.54878E-03  1050   0.782E-01    0.472E+00
DAV:  25    -0.271753342479E+03   -0.20576E-01   -0.20231E-02  1005   0.224E+00    0.542E+00
DAV:  26    -0.271773665283E+03   -0.20323E-01   -0.15083E-02  1065   0.174E+00    0.568E+00
DAV:  27    -0.271769964468E+03    0.37008E-02   -0.28802E-03  1035   0.778E-01    0.562E+00
DAV:  28    -0.271780970413E+03   -0.11006E-01   -0.14861E-03  1005   0.116E+00    0.577E+00
DAV:  29    -0.271804948267E+03   -0.23978E-01   -0.70391E-03  1050   0.226E+00    0.605E+00
DAV:  30    -0.271768144129E+03    0.36804E-01   -0.11464E-02  1035   0.305E+00    0.564E+00
DAV:  31    -0.271836673636E+03   -0.68530E-01   -0.19135E+00  1065   0.100E+01    0.569E+00
DAV:  32    -0.272097007192E+03   -0.26033E+00   -0.28183E-01  1020   0.866E+00    0.654E+00
DAV:  33    -0.272102923559E+03   -0.59164E-02   -0.63478E-02   885   0.114E+00    0.663E+00
DAV:  34    -0.272105030494E+03   -0.21069E-02   -0.50564E-03  1035   0.579E-01    0.665E+00
DAV:  35    -0.272110120088E+03   -0.50896E-02   -0.72973E-04  1005   0.189E-01    0.668E+00
DAV:  36    -0.272110172939E+03   -0.52851E-04   -0.85802E-05   795   0.104E-01    0.668E+00
DAV:  37    -0.272105596639E+03    0.45763E-02   -0.33092E-04   915   0.184E-01    0.667E+00
DAV:  38    -0.272114188837E+03   -0.85922E-02   -0.22173E-03  1020   0.503E-01    0.668E+00
DAV:  39    -0.272114542170E+03   -0.35333E-03   -0.17453E-04   780   0.858E-02    0.668E+00
DAV:  40    -0.272108521652E+03    0.60205E-02   -0.17849E-04   900   0.148E-01    0.666E+00
DAV:  41    -0.272070790877E+03    0.37731E-01   -0.26438E-02  1020   0.133E+00    0.661E+00
DAV:  42    -0.272053308719E+03    0.17482E-01   -0.66626E-02  1035   0.295E+00    0.674E+00
DAV:  43    -0.271976401243E+03    0.76907E-01   -0.38553E-02  1035   0.225E+00    0.675E+00
DAV:  44    -0.271904452944E+03    0.71948E-01   -0.17382E-02  1050   0.263E+00    0.666E+00
DAV:  45    -0.271894864076E+03    0.95889E-02   -0.24870E-02  1035   0.211E+00    0.656E+00
DAV:  46    -0.271880434380E+03    0.14430E-01   -0.46799E-03  1035   0.676E-01    0.656E+00
DAV:  47    -0.271932664395E+03   -0.52230E-01   -0.13026E-02  1065   0.247E+00    0.696E+00
DAV:  48    -0.271901999454E+03    0.30665E-01   -0.15756E-02  1020   0.254E+00    0.676E+00
DAV:  49    -0.271771299352E+03    0.13070E+00   -0.44054E-02  1065   0.608E+00    0.629E+00
DAV:  50    -0.271729626085E+03    0.41673E-01   -0.49563E-02  1050   0.312E+00    0.494E+00
DAV:  51    -0.271724042729E+03    0.55834E-02   -0.33932E-02  1035   0.715E-01    0.313E+00
DAV:  52    -0.271740442290E+03   -0.16400E-01   -0.80756E-03  1035   0.658E-01    0.365E+00
DAV:  53    -0.271739150905E+03    0.12914E-02   -0.50560E-04   825   0.120E-01    0.368E+00
DAV:  54    -0.271733617237E+03    0.55337E-02   -0.98905E-03   645   0.509E-01    0.258E+00
DAV:  55    -0.271736637165E+03   -0.30199E-02   -0.61914E-03   930   0.317E-01    0.190E+00
DAV:  56    -0.271738298000E+03   -0.16608E-02   -0.87449E-03   930   0.469E-01    0.112E+00
DAV:  57    -0.271741246611E+03   -0.29486E-02   -0.17638E-02   975   0.520E-01    0.111E+00
DAV:  58    -0.271742916651E+03   -0.16700E-02   -0.40317E-03   915   0.331E-01    0.109E+00
DAV:  59    -0.271742347058E+03    0.56959E-03   -0.91593E-03   900   0.638E-01    0.938E-01
DAV:  60    -0.271742009783E+03    0.33728E-03   -0.23117E-03   840   0.238E-01    0.105E+00
DAV:  61    -0.271743995978E+03   -0.19862E-02   -0.17838E-03  1005   0.341E-01    0.121E+00
DAV:  62    -0.271747878743E+03   -0.38828E-02   -0.68276E-03  1020   0.564E-01    0.166E+00
DAV:  63    -0.271746361300E+03    0.15174E-02   -0.15985E-02  1005   0.820E-01    0.721E-01
DAV:  64    -0.271749944019E+03   -0.35827E-02   -0.33938E-03   810   0.252E-01    0.705E-01
DAV:  65    -0.271750117491E+03   -0.17347E-03   -0.17117E-03   915   0.211E-01    0.843E-01
DAV:  66    -0.271749701298E+03    0.41619E-03   -0.41088E-04   735   0.105E-01    0.829E-01
DAV:  67    -0.271756199098E+03   -0.64978E-02   -0.17496E-02  1005   0.116E+00    0.188E+00
DAV:  68    -0.271747558490E+03    0.86406E-02   -0.42330E-03  1005   0.569E-01    0.154E+00
DAV:  69    -0.271746952589E+03    0.60590E-03   -0.33566E-03   855   0.538E-01    0.956E-01
DAV:  70    -0.271749894681E+03   -0.29421E-02   -0.57902E-03  1035   0.664E-01    0.530E-01
DAV:  71    -0.271754079110E+03   -0.41844E-02   -0.67439E-03  1020   0.483E-01    0.877E-01
DAV:  72    -0.271758163254E+03   -0.40841E-02   -0.24697E-02  1050   0.983E-01    0.231E+00
DAV:  73    -0.271751913286E+03    0.62500E-02   -0.21752E-02   990   0.835E-01    0.990E-01
DAV:  74    -0.271751787410E+03    0.12588E-03   -0.19123E-02   975   0.517E-01    0.771E-01
DAV:  75    -0.271752543157E+03   -0.75575E-03   -0.60371E-03   810   0.321E-01    0.111E+00
DAV:  76    -0.271749875218E+03    0.26679E-02   -0.13247E-03   855   0.214E-01    0.113E+00
DAV:  77    -0.271751963586E+03   -0.20884E-02   -0.10512E-01  1005   0.247E+00    0.252E+00
DAV:  78    -0.271752677976E+03   -0.71439E-03   -0.14527E-02   885   0.698E-01    0.249E+00
DAV:  79    -0.271752246752E+03    0.43122E-03   -0.19604E-03  1065   0.390E-01    0.231E+00
DAV:  80    -0.271749021719E+03    0.32250E-02   -0.94886E-03   840   0.475E-01    0.125E+00
DAV:  81    -0.271748097999E+03    0.92372E-03   -0.91461E-03   960   0.359E-01    0.296E-01
DAV:  82    -0.271751406186E+03   -0.33082E-02   -0.35479E-03   855   0.256E-01    0.204E-01
DAV:  83    -0.271752993351E+03   -0.15872E-02   -0.10771E-03   885   0.237E-01    0.164E-01
DAV:  84    -0.271753032814E+03   -0.39463E-04   -0.16665E-04   900   0.117E-01    0.187E-01
DAV:  85    -0.271753019825E+03    0.12989E-04   -0.35788E-05   720   0.681E-02    0.188E-01
DAV:  86    -0.271753056321E+03   -0.36496E-04   -0.30618E-05   465   0.591E-02    0.130E-01
DAV:  87    -0.271753213029E+03   -0.15671E-03   -0.26836E-05   540   0.558E-02    0.990E-02
DAV:  88    -0.271753389826E+03   -0.17680E-03   -0.45061E-05   750   0.568E-02    0.121E-01
DAV:  89    -0.271753377004E+03    0.12822E-04   -0.46720E-05   435   0.563E-02    0.425E-02
DAV:  90    -0.271753528128E+03   -0.15112E-03   -0.52234E-05   585   0.500E-02    0.317E-02
DAV:  91    -0.271753708895E+03   -0.18077E-03   -0.38283E-05   660   0.560E-02    0.522E-02
DAV:  92    -0.271753648977E+03    0.59918E-04   -0.13109E-05   510   0.407E-02    0.776E-02
DAV:  93    -0.271753674912E+03   -0.25935E-04   -0.85150E-06   510   0.352E-02    0.738E-02
DAV:  94    -0.271753677118E+03   -0.22067E-05   -0.41962E-06   420   0.322E-02
   1 F= -.27175368E+03 E0= -.27174839E+03  d E =-.105703E-01  mag=     8.0000

 spin component 1
 k-point     1 :       0.0000    0.0000    0.0000
  band No.  band energies     occupation 
    106      -4.2750      1.00000
    107      -4.1521      1.00000
    108      -3.8179      0.83406
    109      -3.7768      0.16594
    110      -2.8165      0.00000
    111      -2.2571      0.00000

−10.13 3.647; −9.63 3.647; −9.13 3.647; −8.63 3.647; −8.13 3.647; −7.63 3.647; −7.13 3.647; −6.63 3.647; −6.13 3.646; −5.63 3.639; −5.13 3.598; −4.63 3.335; −4.13 1.488; −3.63 −3.769; −3.13 −3.852; −2.63 −9.809; −2.13 −9.076; −1.63 −9.092; −1.13 −7.382; −0.63 −3.727; −0.13 −6.087; 0.37 −5.370; 0.87 −11.956; 1.37 −9.464; 1.87 −4.853; 2.37 −5.931; 2.87 −2.842; 3.37 −3.470; 3.87 1.445; 4.37 3.419; 4.87 3.694; 5.37 3.737; 5.87 3.745; 6.37 3.747; 6.87 3.747; 7.37 3.747; 7.87 3.748; 8.37 3.748; 8.87 3.748; 9.37 3.748; 9.87 3.748; 10.37 3.748
```

The crystal in r²SCAN+rVV10+U:

```
       N       E                     dE             d eps       ncg     rms          rms(c)
DAV:   1    -0.279939527626E+03   -0.27994E+03   -0.51439E+00  9615   0.364E+01    0.476E+00
DAV:   2    -0.279684274079E+03    0.25525E+00   -0.74110E-01  9945   0.242E+01    0.194E+00
DAV:   3    -0.279710355743E+03   -0.26082E-01   -0.13926E-01 10350   0.328E+00    0.145E+00
DAV:   4    -0.279717935486E+03   -0.75797E-02   -0.25493E-02 10170   0.332E+00    0.643E-01
DAV:   5    -0.279718048489E+03   -0.11300E-03   -0.64916E-03 10785   0.167E+00    0.437E-01
DAV:   6    -0.279718688252E+03   -0.63976E-03   -0.31401E-03  9975   0.122E+00    0.191E-01
DAV:   7    -0.279718643940E+03    0.44312E-04   -0.38854E-04 10560   0.339E-01    0.112E-01
DAV:   8    -0.279718580411E+03    0.63530E-04   -0.17527E-04  8370   0.297E-01    0.522E-02
DAV:   9    -0.279718564432E+03    0.15978E-04   -0.64502E-05  6720   0.138E-01    0.282E-02
DAV:  10    -0.279718554870E+03    0.95620E-05   -0.69775E-06  4395   0.944E-02    0.125E-02
DAV:  11    -0.279718556474E+03   -0.16033E-05   -0.36122E-06  3600   0.410E-02
   1 F= -.27971856E+03 E0= -.27971856E+03  d E =-.934175E-16  mag=     8.0000

 spin component 2
 k-point     8 :       0.0000    0.3333    0.5000
  band No.  band energies     occupation 
     98       2.8372      1.00000
     99       3.2615      1.00000
    100       3.4304      1.00000
    101       5.7421      0.00000
    102       5.8446      0.00000
    103       6.1311      0.00000

 spin component 1
 k-point     3 :       0.0000    0.3333    0.0000
  band No.  band energies     occupation 
    106       2.5115      1.00000
    107       2.5851      1.00000
    108       2.6004      1.00000
    109       5.2620      0.00000
    110       5.6534      0.00000
    111       5.8140      0.00000
```

The thin slab in HSE06, with its cycles, its levels at the two edges and its planar average:

```
       N       E                     dE             d eps       ncg     rms          rms(c)
DAV:   1    -0.173344972162E+03   -0.17334E+03   -0.47646E-05   960   0.604E-02    0.529E-03
DAV:   2    -0.173344973069E+03   -0.90649E-06   -0.46848E-06   600   0.951E-03    0.820E-03
DAV:   3    -0.173344973775E+03   -0.70674E-06   -0.57306E-06   720   0.100E-02    0.136E-02
DAV:   4    -0.173344974870E+03   -0.10944E-05   -0.93809E-06   720   0.768E-03    0.206E-02
DAV:   5    -0.173344975432E+03   -0.56209E-06   -0.11408E-05   840   0.198E-02
   1 F= -.17334498E+03 E0= -.17334498E+03  d E =-.169070E-16  mag=     8.0000

 spin component 1
 k-point     1 :       0.0000    0.0000    0.0000
  band No.  band energies     occupation 
    106      -5.0051      1.00000
    107      -4.4421      1.00000
    108      -4.1514      1.00000
    109      -3.7651      0.00000
    110      -2.8698      0.00000
    111      -2.1985      0.00000

−10.13 2.844; −9.63 2.844; −9.13 2.844; −8.63 2.843; −8.13 2.843; −7.63 2.843; −7.13 2.843; −6.63 2.843; −6.13 2.842; −5.63 2.834; −5.13 2.791; −4.63 2.520; −4.13 0.644; −3.63 −4.594; −3.13 −4.561; −2.63 −10.358; −2.13 −9.490; −1.63 −9.410; −1.13 −7.622; −0.63 −3.873; −0.13 −6.067; 0.37 −5.165; 0.87 −11.645; 1.37 −9.076; 1.87 −4.429; 2.37 −5.411; 2.87 −2.222; 3.37 −2.733; 3.87 2.211; 4.37 4.192; 4.87 4.470; 5.37 4.514; 5.87 4.522; 6.37 4.523; 6.87 4.523; 7.37 4.523; 7.87 4.523; 8.37 4.523; 8.87 4.523; 9.37 4.523; 9.87 4.523; 10.37 4.523
```

The crystal in HSE06:

```
       N       E                     dE             d eps       ncg     rms          rms(c)
DAV:   1    -0.179322740346E+03   -0.17932E+03   -0.88227E+00  9648   0.753E+01    0.796E+00
DAV:   2    -0.179016394717E+03    0.30635E+00   -0.25676E+00  9588   0.394E+01    0.452E+00
DAV:   3    -0.179276283491E+03   -0.25989E+00   -0.10646E+00 10512   0.205E+01    0.363E+00
DAV:   4    -0.179245870986E+03    0.30413E-01   -0.52832E-01  8172   0.239E+01    0.257E+00
DAV:   5    -0.179348492952E+03   -0.10262E+00   -0.26263E-01 10560   0.757E+00    0.280E+00
DAV:   6    -0.179198019975E+03    0.15047E+00   -0.12708E-01  8988   0.117E+01    0.878E-01
DAV:   7    -0.179244058632E+03   -0.46039E-01   -0.17223E-01 10416   0.798E+00    0.125E+00
DAV:   8    -0.179247958803E+03   -0.39002E-02   -0.26537E-02  9420   0.241E+00    0.122E+00
DAV:   9    -0.179227912241E+03    0.20047E-01   -0.13593E-02  9480   0.299E+00    0.631E-01
DAV:  10    -0.179227874215E+03    0.38026E-04   -0.14036E-02 10140   0.187E+00    0.151E-01
DAV:  11    -0.179230570577E+03   -0.26964E-02   -0.33525E-03 10368   0.124E+00    0.189E-01
DAV:  12    -0.179230536653E+03    0.33924E-04   -0.47778E-04  9444   0.430E-01    0.173E-01
DAV:  13    -0.179230264791E+03    0.27186E-03   -0.17866E-04  9696   0.259E-01    0.137E-01
DAV:  14    -0.179230070277E+03    0.19451E-03   -0.29030E-04 10068   0.357E-01    0.496E-02
DAV:  15    -0.179230152445E+03   -0.82168E-04   -0.32765E-04 10188   0.356E-01    0.438E-02
DAV:  16    -0.179230176232E+03   -0.23787E-04   -0.53001E-05  8688   0.102E-01    0.475E-02
DAV:  17    -0.179230153101E+03    0.23131E-04   -0.56389E-06  5196   0.660E-02    0.374E-02
DAV:  18    -0.179230143182E+03    0.99191E-05   -0.10427E-05  5664   0.572E-02    0.254E-02
DAV:  19    -0.179230138837E+03    0.43449E-05   -0.40208E-05  7116   0.111E-01    0.682E-03
DAV:  20    -0.179230154388E+03   -0.15552E-04   -0.36605E-05  7296   0.907E-02    0.254E-02
DAV:  21    -0.179230140684E+03    0.13704E-04   -0.10461E-05  5688   0.116E-01    0.627E-03
DAV:  22    -0.179230147356E+03   -0.66716E-05   -0.19430E-05  6432   0.808E-02    0.139E-02
DAV:  23    -0.179230146220E+03    0.11354E-05   -0.21753E-06  3528   0.360E-02
   1 F= -.17923015E+03 E0= -.17923015E+03  d E =-.159411E-32  mag=     8.0000

 spin component 2
 k-point     8 :       0.0000    0.3333    0.5000
  band No.  band energies     occupation 
     98       2.2493      1.00000
     99       2.7017      1.00000
    100       2.8729      1.00000
    101       6.0621      0.00000
    102       6.1594      0.00000
    103       6.4991      0.00000

 spin component 1
 k-point     3 :       0.0000    0.3333    0.0000
  band No.  band energies     occupation 
    106       2.0005      1.00000
    107       2.0413      1.00000
    108       2.1403      1.00000
    109       5.6542      0.00000
    110       6.0812      0.00000
    111       6.2648      0.00000
```

| eV | r²SCAN+rVV10+U | HSE06 |
| --- | --- | --- |
| Slab (1×1×1): vacuum level | 3.697 | 3.683 |
| Slab: highest filled level | −3.818 | −4.151 |
| Slab: their difference | 7.515 | 7.834 |
| Crystal (3×3×2): highest filled level | 3.430 | 2.873 |
| Crystal: lowest empty level | 5.262 | 5.654 |
| Crystal: gap on that mesh | 1.832 | 2.781 |

HSE06 changes the ionisation energy by 7.834 − 7.515 = +0.319 eV, and the gap by +0.949 eV, to 2.73. The electron affinity therefore changes by −0.630 eV. These changes are applied to every face, which assumes that the thin slab's levels respond as the crystal's do. As a test, the thin slab's own gap goes from 0.041 to 0.386 eV, a change that differs from the crystal's by 0.604 eV. That is taken as the error of the shift, though it tests the gap and not the valence top alone.

### The alignment

| Face | Ionisation energy, r²SCAN+rVV10+U (eV) | Electron affinity (eV) | Ionisation energy, shifted by HSE06 (eV) | Electron affinity (eV) |
| --- | --- | --- | --- | --- |
| (−1 1 1) | 6.30 | 4.52 | 6.62 | 3.89 |
| (0 1 −1) | 6.55 | 4.77 | 6.87 | 4.14 |
| (001) | 7.98 | 6.20 | 8.30 | 5.57 |

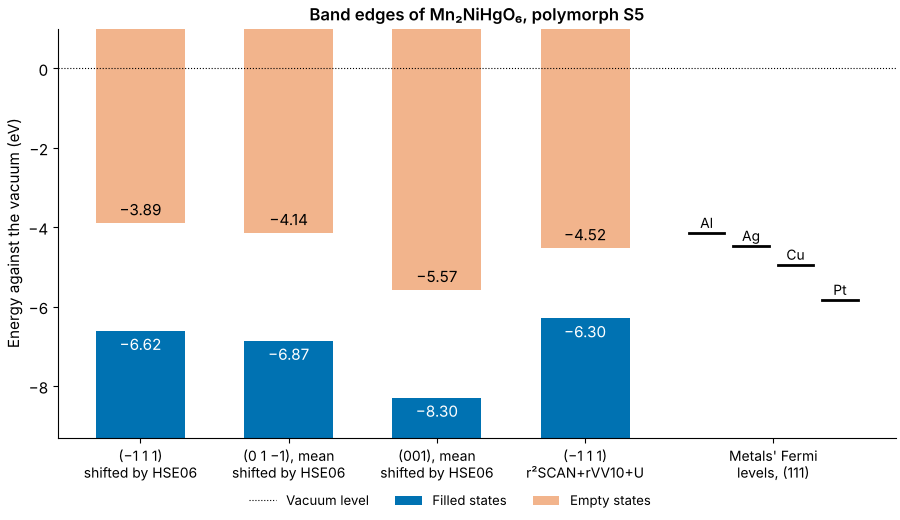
The band edges against the vacuum, face by face, beside the Fermi levels of metals as calculated in r²SCAN+rVV10. A mean is that of a slab's two unlike sides.

In r²SCAN+rVV10+U the (−1 1 1) slab has an empty level 0.32 eV below the conduction bottom, with 90% of it on the outer 50% of the atoms.

By the Schottky–Mott rule a metal of work function Φ has a barrier of Φ less the affinity for electrons, and of the ionisation energy less Φ for holes. A negative barrier means that carriers spill in. Real interfaces have states of their own, which draw the barriers toward a common value. The metals' work functions come from (111) slabs, calculated in r²SCAN+rVV10 by the same method. For each, the Fermi level and the planar average were:

```
Al, 9 layers, 20×20×1 mesh

 E-fermi :   4.0038     XC(G=0):  -7.6679     alpha+bet : -9.9940

−14.64 8.146; −13.14 8.146; −11.64 8.032; −10.14 3.371; −8.64 −3.695; −7.14 −11.490; −5.64 3.044; −4.14 −6.661; −2.64 −9.401; −1.14 3.188; 0.36 −9.142; 1.86 −6.858; 3.36 3.047; 4.86 −11.383; 6.36 −4.547; 7.86 2.814; 9.36 −13.411; 10.86 7.278; 12.36 8.130; 13.86 8.147; 15.36 8.145
```

So Al has 8.146 − (4.004) = 4.14 eV.

```
Ag, 9 layers, 20×20×1 mesh

 E-fermi :   3.0705     XC(G=0):  -8.9833     alpha+bet : -6.3007

−15.12 7.538; −13.62 7.537; −12.12 7.489; −10.62 5.384; −9.12 −10.134; −7.62 −4.396; −6.12 2.654; −4.62 −13.264; −3.12 0.235; −1.62 −0.237; −0.12 −13.071; 1.38 2.918; 2.88 −5.026; 4.38 −9.917; 5.88 3.656; 7.38 −9.875; 8.88 −4.741; 10.38 3.585; 11.88 7.450; 13.38 7.536; 14.88 7.538
```

So Ag has 7.538 − (3.070) = 4.47 eV.

```
Cu, 10 layers, 22×22×1 mesh

 E-fermi :   1.7365     XC(G=0):  -9.4817     alpha+bet : -7.3724

−14.81 6.679; −13.31 6.674; −11.81 6.627; −10.31 4.255; −8.81 −5.879; −7.31 −8.695; −5.81 −1.137; −4.31 0.255; −2.81 −7.567; −1.31 −7.301; 0.19 0.661; 1.69 −1.623; 3.19 −9.003; 4.69 −5.147; 6.19 1.355; 7.69 −3.765; 9.19 −9.046; 10.69 5.743; 12.19 6.656; 13.69 6.675; 15.19 6.680
```

So Cu has 6.679 − (1.736) = 4.94 eV.

```
Pt, 9 layers, 20×20×1 mesh

 E-fermi :   4.3449     XC(G=0): -10.1580     alpha+bet : -9.2344

−14.69 10.172; −13.19 10.170; −11.69 10.127; −10.19 6.765; −8.69 −10.223; −7.19 −10.721; −5.69 3.965; −4.19 −12.144; −2.69 −10.215; −1.19 3.995; 0.31 −12.902; 1.81 −9.117; 3.31 3.831; 4.81 −13.684; 6.31 −8.427; 7.81 4.113; 9.31 −14.334; 10.81 9.616; 12.31 10.164; 13.81 10.171; 15.31 10.172
```

So Pt has 10.172 − (4.345) = 5.83 eV.

The barriers are those on (−1 1 1) in the HSE06-shifted levels, whose ionisation energy is 6.62 eV and affinity 3.89 eV. Another face's differ as its edges do.

| Metal | Φ on (111) (eV) | Barrier for electrons (eV) | Barrier for holes (eV) |
| --- | --- | --- | --- |
| Al | 4.14 | 0.25 | 2.47 |
| Ag | 4.47 | 0.58 | 2.15 |
| Cu | 4.94 | 1.05 | 1.67 |
| Pt | 5.83 | 1.94 | 0.79 |

### Wall times

VASP, r²SCAN+rVV10+U: the crystal of 20 atoms on a 4×4×4 mesh took 19 minutes on a machine with 16 CPU cores. VASP, HSE06 and r²SCAN+rVV10+U together: the crystal of 20 atoms on a 3×3×2 mesh took 69 minutes on a machine with 60 CPU cores. VASP, HSE06 and r²SCAN+rVV10+U together: the thin slab of 20 atoms on a 1×1×1 mesh took 79 minutes on a machine with 60 CPU cores.

### Result

On (−1 1 1), the lowest of the faces that give band edges in DFT, the ionisation energy is 6.62 ± 0.61 eV and the electron affinity 3.89 ± 0.61 eV in the HSE06-shifted levels, with a gap of 2.73 eV. The error in eV is 0.017 for the inner cores' scatter, 0.054 for the last step of the relaxation, 0.008 for the mesh and 0.604 for the hybrid's shift, which combine as √(0.017² + 0.054² + 0.008² + 0.604²) = 0.607, and leaves out the functional's own. In r²SCAN+rVV10+U they are 6.30 and 4.52 eV. In the HSE06-shifted levels they are 6.87 and 4.14 eV on (0 1 −1) and 8.30 and 5.57 eV on (001).

By the Schottky–Mott rule, which ignores the interface's own states, the barrier for electrons from Al is 0.25 eV, and that for holes from Pt is 0.79 eV. Water's redox levels weren't simulated, so nothing is claimed about splitting it.

### Limits

The faces are clean and in vacuum. Water, adsorbates or another termination add dipoles, which would move these levels. Spin–orbit coupling is left out, and would move an edge that lies on a heavy element. An edge that lies in a shell with a U moves with that U, whose own error isn't in the bar, and multiplets are left out. In the (0 1 −1) slab 1 moment changed by over 0.7 μB from the crystal's, so its own levels may be those of charge that has moved. In the (001) slab 1 moment changed by over 0.7 μB from the crystal's, so its own levels may be those of charge that has moved.

## Adsorption of small molecules on Mn₂NiHgO₆, polymorph S5

### Set-up

The slabs are cut from polymorph S5, as DFT relaxed it. Its indices are those of the surface energies.

The adsorption energy is E = E_both − E_slab − E_molecule, which is negative where the molecule binds. It bears on how the crystal takes to air, and on its use as a sensor or a catalyst.

The face is (−1 1 1), on its best cut. It is in a slab of 80 atoms whose surface cell is 7.62 by 8.67 Å at 88.5°, with one molecule in it. The sites are searched in PET-MAD, an open machine-learned potential trained on r²SCAN, with the D3 dispersion correction added. D3 alone treats Mn as Cu and Ni as Cu. In each try the molecule is turned at random, lowered at a random place until it touches, and relaxed together with 2 of the slab's atoms. Those over 4 Å under the top are held. So are the magnetic atoms and their nearest neighbours, out to 1.15 times each one's shortest distance, where PET-OMat had relaxed them, since PET-MAD has no spin. Any binding to them is therefore unsure, in either direction. Water is also started split, as OH and H. A molecule counts as split if its own bonds have changed. After each try the molecule is taken away and the face relaxed again. If that lies over 0.05 eV under the clean face, the molecule has also set off a change of the face, and E_slab is the changed face's energy. A try doesn't count if it gains over 6 eV, if it only swaps an H with the slab, or if the molecule or a piece of it ends over 4.5 Å from the slab.

### The search

PET-MAD returned −569.3828 eV for the clean slab, and the following for the molecules alone.

| Molecule | Energy (eV) | Bonds (Å) |
| --- | --- | --- |
| H₂O | −15.3019 | O–H 0.96, O–H 0.96 |
| CO₂ | −24.7570 | C–O 1.16, C–O 1.16 |
| CO | −16.0395 | O–C 1.13 |
| NH₃ | −20.7768 | N–H 1.01, N–H 1.01, N–H 1.01 |

#### H₂O

The contacts are the shortest distance from each of the molecule's elements to the slab, and name the molecule's atom first. The height is its mean above the face's outermost atom.

| Started | Ended | Energy (eV) | E_slab (eV) | Adsorption energy (eV) | Its bonds (Å) | Closest contacts (Å) | Height (Å) | Face's largest move (Å) | Counts |
| --- | --- | --- | --- | --- | --- | --- | --- | --- | --- |
| whole | whole | −585.5568 | −569.3828 | −0.872 | O–H 0.97, O–H 0.97 | H–O 2.10, O–Mn 2.14 | 1.84 | 0.03 | yes |
| whole | whole | −585.5559 | −569.3828 | −0.871 | O–H 0.97, O–H 0.97 | H–O 2.08, O–Mn 2.14 | 1.85 | 0.03 | yes |
| whole | whole | −585.5543 | −569.3828 | −0.870 | O–H 0.96, O–H 0.97 | H–O 2.07, O–Mn 2.14 | 1.93 | 0.03 | yes |
| whole | whole | −585.5390 | −569.3828 | −0.854 | O–H 0.97, O–H 0.97 | O–Mn 2.14, H–O 2.23 | 1.95 | 0.04 | yes |
| split | whole | −585.5343 | −569.3828 | −0.850 | O–H 0.97, O–H 0.97 | H–O 2.07, O–Mn 2.14 | 1.93 | 0.03 | yes |
| whole | whole | −585.3764 | −569.3828 | −0.692 | O–H 0.97, O–H 0.97 | O–Ni 2.06, H–O 2.18 | 1.81 | 0.02 | yes |
| split | whole | −585.3692 | −569.3828 | −0.685 | O–H 0.96, O–H 0.97 | H–O 1.99, O–Hg 2.74 | 0.82 | 0.06 | yes |
| split | whole | −585.3666 | −569.3828 | −0.682 | O–H 0.96, O–H 0.97 | H–O 2.07, O–Hg 2.77 | 0.80 | 0.05 | yes |
| whole | whole | −585.3578 | −569.3828 | −0.673 | O–H 0.96, O–H 0.97 | H–O 1.88, O–Hg 2.55 | 0.85 | 0.06 | yes |
| whole | whole | −585.3496 | −569.3828 | −0.665 | O–H 0.97, O–H 0.97 | O–Ni 2.08, H–O 2.12 | 1.76 | 0.02 | yes |
| whole | whole | −585.3389 | −569.3828 | −0.654 | O–H 0.97, O–H 0.97 | H–O 1.86, O–Hg 2.57 | 1.01 | 0.10 | yes |
| whole | whole | −585.3315 | −569.3828 | −0.647 | O–H 0.96, O–H 0.97 | O–Ni 2.08, H–O 2.22 | 1.83 | 0.02 | yes |
| whole | whole | −585.2683 | −569.3828 | −0.584 | O–H 0.96, O–H 0.98 | H–O 1.71, O–Hg 2.59 | 0.97 | 0.08 | yes |
| whole | whole | −585.2671 | −569.3828 | −0.582 | O–H 0.97, O–H 0.97 | H–O 1.79, O–O 2.68 | 0.74 | 0.11 | yes |
| whole | whole | −585.2525 | −569.3828 | −0.568 | O–H 0.97, O–H 0.97 | H–O 1.87, O–O 2.81 | 0.77 | 0.06 | yes |
| whole | whole | −584.9978 | −569.3828 | −0.313 | O–H 0.96, O–H 0.96 | H–O 2.05, O–O 2.90 | 2.11 | 0.02 | yes |
| whole | whole | −584.9271 | −569.3828 | −0.242 | O–H 0.96, O–H 0.97 | H–O 1.85, O–O 2.81 | 2.49 | 0.01 | yes |
| split | split | −584.5960 | −569.3828 | 0.089 | O–H 0.96 | H–O 0.97, O–Ni 1.82 | 1.31 | 0.07 | yes |
| split | split | −584.5959 | −569.3828 | 0.089 | O–H 0.96 | H–O 0.97, O–Ni 1.82 | 1.31 | 0.06 | yes |
| split | split | −584.5776 | −569.3828 | 0.107 | O–H 0.96 | H–O 0.97, O–Ni 1.82 | 1.32 | 0.06 | yes |
| split | split | −584.0613 | −569.3828 | 0.623 | O–H 0.97 | H–O 0.97, O–Ni 1.81 | −0.05 | 0.16 | yes |
| split | split | −584.0323 | −569.3828 | 0.652 | O–H 0.96 | H–O 0.97, O–Mn 1.84 | 0.59 | 1.28 | yes |
| split | split | −583.9124 | −569.3828 | 0.772 | O–H 0.97 | H–O 0.97, O–Hg 1.95 | −0.31 | 1.83 | yes |
| split | split | −583.6350 | −569.3828 | 1.050 | O–H 0.97 | H–O 0.97, O–Hg 1.98 | 0.66 | 1.34 | yes |
| split | split | −583.3629 | −569.3828 | 1.322 | O–H 0.96 | H–O 0.97, O–Hg 2.00 | 0.13 | 1.25 | yes |
| split | split | −583.3601 | −569.3828 | 1.325 | O–H 0.97 | H–Ni 1.41, O–Mn 1.84 | 1.49 | 0.02 | yes |
| split | split | −582.7371 | −569.3828 | 1.948 | O–H 0.97 | H–Hg 1.59, O–Mn 1.85 | 1.54 | 1.26 | yes |
| split | split | −581.7742 | −569.3828 | 2.910 | O–H 0.97 | O–O 1.50, H–Hg 1.59 | 1.48 | 1.51 | yes |

#### CO₂

| Started | Ended | Energy (eV) | E_slab (eV) | Adsorption energy (eV) | Its bonds (Å) | Closest contacts (Å) | Height (Å) | Face's largest move (Å) | Counts |
| --- | --- | --- | --- | --- | --- | --- | --- | --- | --- |
| whole | whole | −594.7665 | −569.3828 | −0.627 | C–O 1.15, C–O 1.17 | O–Mn 2.39, C–O 2.87 | 2.30 | 0.01 | yes |
| whole | whole | −594.7590 | −569.3828 | −0.619 | C–O 1.15, C–O 1.17 | O–Mn 2.37, C–O 2.79 | 2.35 | 0.01 | yes |
| whole | whole | −594.7589 | −569.3828 | −0.619 | C–O 1.15, C–O 1.17 | O–Mn 2.38, C–O 2.87 | 2.34 | 0.01 | yes |
| whole | whole | −594.7588 | −569.3828 | −0.619 | C–O 1.15, C–O 1.17 | O–Mn 2.37, C–O 2.82 | 2.38 | 0.01 | yes |
| whole | whole | −594.7550 | −569.3828 | −0.615 | C–O 1.15, C–O 1.17 | O–Mn 2.38, C–O 2.84 | 2.35 | 0.01 | yes |
| whole | whole | −594.7359 | −569.3828 | −0.596 | C–O 1.16, C–O 1.17 | O–Mn 2.46, C–O 2.79 | 2.46 | 0.03 | yes |
| whole | whole | −594.7017 | −569.3828 | −0.562 | C–O 1.15, C–O 1.17 | O–Mn 2.37, C–O 2.74 | 2.60 | 0.02 | yes |
| whole | whole | −594.6920 | −569.3828 | −0.552 | C–O 1.16, C–O 1.16 | C–O 2.76, O–O 2.98 | 1.61 | 0.01 | yes |
| whole | whole | −594.6912 | −569.3828 | −0.551 | C–O 1.16, C–O 1.16 | C–O 2.77, O–O 3.03 | 1.64 | 0.01 | yes |
| whole | whole | −594.6819 | −569.3828 | −0.542 | C–O 1.15, C–O 1.17 | O–Mn 2.39, C–O 2.73 | 2.60 | 0.02 | yes |
| whole | whole | −594.5991 | −569.3828 | −0.459 | C–O 1.16, C–O 1.17 | O–Ni 2.39, C–O 2.81 | 2.24 | 0.01 | yes |
| whole | whole | −594.5910 | −569.3828 | −0.451 | C–O 1.16, C–O 1.17 | O–Ni 2.42, C–O 2.73 | 2.21 | 0.01 | yes |
| whole | whole | −594.5820 | −569.3828 | −0.442 | C–O 1.16, C–O 1.17 | O–Ni 2.45, C–O 2.82 | 2.46 | 0.01 | yes |
| whole | whole | −594.4103 | −569.3828 | −0.271 | C–O 1.16, C–O 1.16 | O–O 2.97, C–Ni 3.22 | 2.92 | 0.01 | yes |

#### CO

| Started | Ended | Energy (eV) | E_slab (eV) | Adsorption energy (eV) | Its bonds (Å) | Closest contacts (Å) | Height (Å) | Face's largest move (Å) | Counts |
| --- | --- | --- | --- | --- | --- | --- | --- | --- | --- |
| whole | whole | −586.1940 | −569.3828 | −0.772 | O–C 1.13 | C–Mn 1.96, O–Mn 3.08 | 2.21 | 0.05 | yes |
| whole | whole | −586.1612 | −569.3828 | −0.739 | O–C 1.13 | C–Mn 1.97, O–Mn 3.09 | 2.22 | 0.04 | yes |
| whole | whole | −586.1611 | −569.3828 | −0.739 | O–C 1.13 | C–Mn 1.97, O–Mn 3.09 | 2.22 | 0.05 | yes |
| whole | whole | −586.0771 | −569.3828 | −0.655 | O–C 1.13 | C–Ni 1.84, O–Ni 2.97 | 2.12 | 0.02 | yes |
| whole | whole | −585.7221 | −569.3828 | −0.300 | O–C 1.12 | C–O 2.74, O–O 3.11 | 1.83 | 0.01 | yes |
| whole | whole | −585.7142 | −569.3828 | −0.292 | O–C 1.12 | C–O 2.88, O–O 3.10 | 1.96 | 0.02 | yes |
| whole | whole | −585.6862 | −569.3828 | −0.264 | O–C 1.13 | O–Mn 2.71, C–O 3.04 | 2.65 | 0.02 | yes |
| whole | whole | −585.6860 | −569.3828 | −0.264 | O–C 1.13 | O–Mn 2.85, C–O 3.01 | 2.46 | 0.01 | yes |
| whole | whole | −585.6511 | −569.3828 | −0.229 | O–C 1.13 | C–O 2.93, O–O 3.10 | 1.54 | 0.01 | yes |
| whole | whole | −585.6186 | −569.3828 | −0.196 | O–C 1.13 | C–O 2.90, O–O 3.10 | 2.74 | 0.01 | yes |
| whole | whole | −585.5889 | −569.3828 | −0.167 | O–C 1.13 | O–Ni 2.90, C–O 3.23 | 2.68 | 0.00 | yes |
| whole | whole | −585.5863 | −569.3828 | −0.164 | O–C 1.12 | O–O 2.92, C–O 3.21 | 1.85 | 0.02 | yes |
| whole | whole | −585.5841 | −569.3828 | −0.162 | O–C 1.13 | C–O 2.92, O–O 3.12 | 2.59 | 0.00 | yes |
| whole | whole | −585.5439 | −569.3828 | −0.122 | O–C 1.13 | O–O 3.02, C–O 3.24 | 2.97 | 0.01 | yes |

#### NH₃

| Started | Ended | Energy (eV) | E_slab (eV) | Adsorption energy (eV) | Its bonds (Å) | Closest contacts (Å) | Height (Å) | Face's largest move (Å) | Counts |
| --- | --- | --- | --- | --- | --- | --- | --- | --- | --- |
| whole | whole | −591.4180 | −569.3828 | −1.258 | N–H 1.01, N–H 1.01, N–H 1.01 | N–Mn 2.10, H–O 2.42 | 2.04 | 0.05 | yes |
| whole | whole | −591.4064 | −569.3828 | −1.247 | N–H 1.01, N–H 1.01, N–H 1.01 | N–Mn 2.10, H–O 2.39 | 2.03 | 0.05 | yes |
| whole | whole | −591.3910 | −569.3828 | −1.231 | N–H 1.01, N–H 1.01, N–H 1.01 | N–Mn 2.11, H–O 2.41 | 2.05 | 0.05 | yes |
| whole | whole | −591.3805 | −569.3828 | −1.221 | N–H 1.01, N–H 1.01, N–H 1.01 | N–Mn 2.10, H–O 2.36 | 2.04 | 0.05 | yes |
| whole | whole | −591.2686 | −569.3828 | −1.109 | N–H 1.01, N–H 1.01, N–H 1.01 | N–Ni 1.98, H–O 2.32 | 1.94 | 0.03 | yes |
| whole | whole | −591.2677 | −569.3828 | −1.108 | N–H 1.01, N–H 1.01, N–H 1.01 | N–Ni 1.98, H–O 2.34 | 1.94 | 0.04 | yes |
| whole | whole | −591.2616 | −569.3828 | −1.102 | N–H 1.01, N–H 1.01, N–H 1.01 | N–Ni 1.98, H–O 2.45 | 1.94 | 0.03 | yes |
| whole | whole | −590.8900 | −569.3828 | −0.730 | N–H 1.01, N–H 1.01, N–H 1.02 | H–O 2.02, N–Hg 2.50 | 1.39 | 0.13 | yes |
| whole | whole | −590.8845 | −569.3828 | −0.725 | N–H 1.01, N–H 1.01, N–H 1.01 | H–O 2.16, N–Hg 2.51 | 1.43 | 0.14 | yes |
| whole | whole | −590.8520 | −569.3828 | −0.692 | N–H 1.01, N–H 1.01, N–H 1.02 | H–O 2.37, N–Hg 2.57 | 1.04 | 0.14 | yes |
| whole | whole | −590.8116 | −569.3828 | −0.652 | N–H 1.01, N–H 1.01, N–H 1.01 | H–O 2.11, N–Hg 2.51 | 1.32 | 0.15 | yes |
| whole | whole | −590.3975 | −569.3828 | −0.238 | N–H 1.00, N–H 1.01, N–H 1.02 | H–O 2.18, N–Mn 2.89 | 2.35 | 0.09 | yes, though still falling |
| whole | whole | −590.3345 | −569.3828 | −0.175 | N–H 1.01, N–H 1.01, N–H 1.01 | H–O 2.09, N–O 2.99 | 2.45 | 0.02 | yes |
| whole | whole | −590.2112 | −569.3828 | −0.052 | N–H 1.01, N–H 1.01, N–H 1.01 | H–O 3.05, N–O 3.40 | 2.75 | 0.01 | yes |

For the most strongly bound try, NH₃, E = −591.4180 − (−569.3828) − (−20.7768) = −1.258 eV. The whole search took 6 minutes on a machine with 60 CPU cores.

### Result

| Molecule | PET-MAD (eV) | Closest contacts (Å) |
| --- | --- | --- |
| NH₃ | −1.26 | N–Mn 2.10, H–O 2.42 |
| H₂O | −0.87 | H–O 2.10, O–Mn 2.14 |
| CO | −0.77 | C–Mn 1.96, O–Mn 3.08 |
| CO₂ | −0.63 | O–Mn 2.39, C–O 2.87 |
| H₂O, split | 0.09 | H–O 0.97, O–Ni 1.82 |

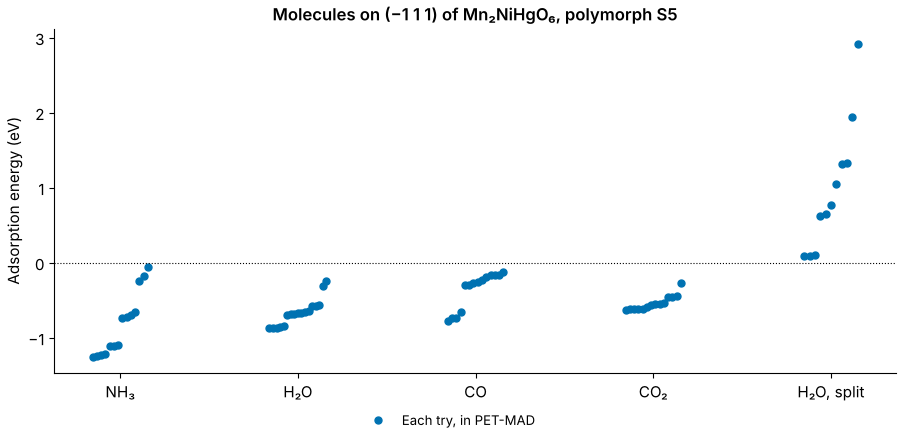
The adsorption energy at the end of each try that counts. Below zero the molecule is bound.

### Limits

These are static energies at 0 K for one molecule in each cell, with no zero-point energy or entropy. No barrier to splitting was calculated, and a search from random starts can miss the lowest site. Molecules with a spin, such as O₂, were left out, as PET-MAD has none. CO₂ was only started straight, and its lowest try stayed nearly so. Bent and bonded to the face, it might bind far more strongly. Spin–orbit coupling is left out, though it is strong in Hg. No try has a value in DFT, so these have no error bar.

## Optical transitions of the defects in polymorph S5 of Mn₂NiHgO₆

Light moves an electron faster than the atoms can follow. So a defect absorbs at its level's distance from a band plus the energy by which its new charge then relaxes, and emits at that distance less the relaxation of its old one. Each of those relaxation energies needs one charge calculated with the atoms where the other charge had left them.

The supercell of 120 atoms, the settings of VASP's r²SCAN+rVV10+U, the formation energy and the crystal's chemical potentials are those of the native point defects. There the perfect cell's energy was −1637.5940 eV, and the band edges gave E_v = 2.223 eV and a gap of 1.88 eV.

In such a cell the atoms screen the old charge q′, and only the electrons screen the new one, q. A unit charge's images cost 0.3382 eV with the electronic permittivity (as DFT gave it for the dielectric response, with principal values of 3.98, 5.78 and 5.91) and 0.1741 eV with the static one, so the relaxed atoms hold a charge p = −q′(1 − 0.1741/0.3382). After Gake, Kumagai, Freysoldt and Oba, the correction is then the old charge's own, less 0.3382(q′ + p)², plus 0.3382(q + p)², less (q + p)C + (q − q′)C′. C is the constant by which the sudden change of potential at the far atoms differs from a point charge's, and C′ is the old charge's such constant, from its table. That point charge is put on the atom with the largest share of the orbital, if that is over a quarter, and otherwise on the defect. A transition's error bar has those two constants' scatter and the two states' change with k. Levels in the gap were taken with common defects first. The list needn't be complete, and some of its defects may be rare.

### The Hg interstitial (0/−1)

Among the native defects, the two relaxed states gave these values.

| State | E_defect − E_perfect (eV) | Far atoms' constant (V) | E_corr (eV) | E_f against the pure elements, at E_F = 0 (eV) |
|---|---|---|---|---|
| Hg interstitial at 0 | −48.518 | 0.000 | 0.000 | 0.54 |
| Hg interstitial at −1 | −44.395 | −0.243 | −0.069 | 2.37 |

At charge 0, with the atoms of charge −1, VASP ended with these iterations and levels, in eV.

```
       N       E                     dE             d eps       ncg     rms          rms(c)
...
DAV:  16    -0.168543405943E+04    0.44505E-02   -0.99090E-02  2656   0.102E+00    0.129E+00
DAV:  17    -0.168543411546E+04   -0.56026E-04   -0.72397E-02  3160   0.574E-01    0.502E-01
DAV:  18    -0.168543539866E+04   -0.12832E-02   -0.12578E-02  2048   0.269E-01    0.406E-01
DAV:  19    -0.168543543513E+04   -0.36474E-04   -0.69310E-03  3000   0.190E-01    0.240E-01
DAV:  20    -0.168543598797E+04   -0.55284E-03   -0.18855E-03  2088   0.933E-02    0.150E-01
DAV:  21    -0.168543604939E+04   -0.61421E-04   -0.29333E-04  1152   0.678E-02
   1 F= -.16854360E+04 E0= -.16854360E+04  d E =-.249023E-15  mag=    -0.0000

  free  energy   TOTEN  =     -1685.43604939 eV
  energy  without entropy=    -1685.43604939  energy(sigma->0) =    -1685.43604939

 spin component 1
 k-point     1 :       0.2300   -0.2300    0.2500
  band No.  band energies     occupation
    505       2.1473      1.00000
    506       2.2015      1.00000
    507       2.2968      1.00000
    508       2.3909      1.00000
    509       2.4104      1.00000
    510       2.9459      1.00000
    511       3.2243      0.00000
    512       4.1672      0.00000
    513       4.2376      0.00000
    514       4.3259      0.00000
    515       4.4048      0.00000
    516       4.4705      0.00000
 spin component 2
 k-point     1 :       0.2300   -0.2300    0.2500
  band No.  band energies     occupation
    505       2.0486      1.00000
    506       2.1316      1.00000
    507       2.2222      1.00000
    508       2.2534      1.00000
    509       2.3411      1.00000
    510       3.2443      1.00000
    511       4.1938      0.00000
    512       4.2724      0.00000
    513       4.4174      0.00000
    514       4.4787      0.00000
    515       4.5676      0.00000
    516       4.6197      0.00000
```

This single point took 12 min of wall time on 16 CPU cores. Its potentials at the atoms were these, and are compared with those of the old charge's relaxed cell. Its atoms are O 1 to 72, Mn 73 to 96, Ni 97 to 108 and Hg 109 to 121.

```
       1 -76.1401       2 -75.7522       3 -75.1832       4 -75.3593       5 -75.2192
       6 -76.0591       7 -75.4413       8 -75.5166       9 -75.6538      10 -76.3630
      11 -76.2847      12 -75.6047      13 -75.9482      14 -75.6790      15 -75.4386
      16 -75.5221      17 -75.7774      18 -75.9421      19 -75.3219      20 -75.2976
      21 -75.6062      22 -76.4323      23 -76.4431      24 -75.8311      25 -76.0507
      26 -75.4811      27 -75.3862      28 -75.5179      29 -75.7652      30 -75.8077
      31 -75.5143      32 -75.5721      33 -75.7992      34 -76.3601      35 -76.3844
      36 -75.5264      37 -75.9847      38 -75.3348      39 -75.5726      40 -75.5363
      41 -75.7747      42 -76.0321      43 -75.5204      44 -75.5741      45 -75.7039
      46 -76.2190      47 -76.2723      48 -75.6014      49 -76.0219      50 -75.5104
      51 -75.4879      52 -75.5200      53 -75.9821      54 -76.0627      55 -75.5353
      56 -75.8235      57 -76.0477      58 -76.6169      59 -76.3781      60 -75.6324
      61 -76.0993      62 -75.5548      63 -76.3205      64 -75.8309      65 -76.0277
      66 -76.0351      67 -76.0949      68 -75.7484      69 -75.8385      70 -76.3217
      71 -76.3422      72 -75.6983      73 -78.2999      74 -77.4619      75 -78.4479
      76 -78.1697      77 -78.4080      78 -76.9483      79 -78.1993      80 -78.3678
      81 -78.3055      82 -78.2810      83 -78.3141      84 -78.2919      85 -78.1218
      86 -78.2111      87 -78.3323      88 -78.3431      89 -78.3921      90 -78.4412
      91 -78.3567      92 -78.3684      93 -78.3189      94 -78.3841      95 -78.3681
      96 -78.5544      97 -93.2039      98 -93.5312      99 -93.3216     100 -93.1302
     101 -93.0953     102 -93.1603     103 -93.1543     104 -93.1110     105 -93.4068
     106 -93.4213     107 -93.2487     108 -93.2599     109 -45.1842     110 -45.0534
     111 -45.0906     112 -45.4568     113 -44.9639     114 -45.1297     115 -45.1432
     116 -45.0029     117 -45.1554     118 -45.2376     119 -45.4903     120 -45.1409
     121 -45.3367
```

Here p = 0.485, and C = 0.039 V with a scatter of 0.038 V, so the correction is −0.069 − 0.3382 × (−0.515)² + 0.3382 × (0.485)² − (0.485)(0.039) − (+1)(−0.243) = +0.145 eV. Charge 0 then relaxes by (−1685.4361 + (0.145)) − (−1686.1122 + (0.000)) = 0.82 eV.

At charge −1, with the atoms of charge 0, VASP ended with these iterations and levels, in eV.

```
       N       E                     dE             d eps       ncg     rms          rms(c)
...
DAV:  16    -0.168180484474E+04    0.89665E-03   -0.95667E-02  2536   0.102E+00    0.127E+00
DAV:  17    -0.168180656264E+04   -0.17179E-02   -0.39731E-02  3016   0.446E-01    0.637E-01
DAV:  18    -0.168180647008E+04    0.92563E-04   -0.15412E-02  2832   0.304E-01    0.371E-01
DAV:  19    -0.168180691313E+04   -0.44306E-03   -0.83685E-03  3016   0.224E-01    0.264E-01
DAV:  20    -0.168180743014E+04   -0.51701E-03   -0.18772E-03  1936   0.114E-01    0.121E-01
DAV:  21    -0.168180747995E+04   -0.49815E-04   -0.35981E-04  1160   0.644E-02
   1 F= -.16818075E+04 E0= -.16818073E+04  d E =-.297057E-03  mag=     1.0000

  free  energy   TOTEN  =     -1681.80747995 eV
  energy  without entropy=    -1681.80718290  energy(sigma->0) =    -1681.80733142

 spin component 1
 k-point     1 :       0.2300   -0.2300    0.2500
  band No.  band energies     occupation
    506       2.0455      1.00000
    507       2.1260      1.00000
    508       2.2163      1.00000
    509       2.2615      1.00000
    510       3.1898      1.00000
    511       4.3527      0.99650
    512       4.4290      0.00350
    513       4.4779      0.00000
    514       4.5521      0.00000
    515       4.6395      0.00000
    516       4.7174      0.00000
    517       4.7660      0.00000
 spin component 2
 k-point     1 :       0.2300   -0.2300    0.2500
  band No.  band energies     occupation
    505       2.2564      1.00000
    506       2.3235      1.00000
    507       2.3941      1.00000
    508       2.4281      1.00000
    509       2.4735      1.00000
    510       3.1423      1.00000
    511       4.0705      0.00000
    512       4.1384      0.00000
    513       4.2630      0.00000
    514       4.3262      0.00000
    515       4.4213      0.00000
    516       4.4647      0.00000
```

This single point took 9 min of wall time on 16 CPU cores. Its potentials at the atoms were these, and are compared with those of the old charge's relaxed cell. Its atoms are O 1 to 72, Mn 73 to 96, Ni 97 to 108 and Hg 109 to 121.

```
       1 -75.9442       2 -75.3437       3 -75.3163       4 -75.5453       5 -75.3958
       6 -76.1917       7 -75.1407       8 -75.2256       9 -75.1560      10 -76.0976
      11 -76.4208      12 -75.7253      13 -76.1074      14 -75.8349      15 -75.1953
      16 -75.2960      17 -75.4213      18 -75.8657      19 -75.5230      20 -75.4652
      21 -75.7513      22 -76.5270      23 -76.1633      24 -75.4153      25 -75.9152
      26 -75.2533      27 -75.5734      28 -75.7126      29 -75.9535      30 -75.9613
      31 -75.2093      32 -75.3963      33 -75.6164      34 -76.2449      35 -76.5561
      36 -75.7187      37 -76.1378      38 -75.5460      39 -75.3478      40 -75.3788
      41 -75.6123      42 -75.9444      43 -75.7156      44 -75.7696      45 -75.9113
      46 -76.3819      47 -76.1352      48 -75.4049      49 -75.9737      50 -75.3363
      51 -75.6955      52 -75.6622      53 -76.1482      54 -76.2371      55 -75.3207
      56 -75.4235      57 -75.8013      58 -76.4046      59 -76.4820      60 -75.7983
      61 -76.1536      62 -75.7231      63 -76.0837      64 -75.4872      65 -75.6763
      66 -75.8331      67 -76.1396      68 -75.8970      69 -75.9930      70 -76.4520
      71 -76.1937      72 -75.5434      73 -77.9377      74 -76.8582      75 -77.9693
      76 -78.3406      77 -78.5526      78 -77.0657      79 -78.3863      80 -77.7233
      81 -78.1078      82 -77.9896      83 -78.0297      84 -78.4858      85 -78.2995
      86 -78.4045      87 -78.5047      88 -78.0577      89 -78.1243      90 -78.0561
      91 -78.0433      92 -78.5053      93 -78.4970      94 -78.5619      95 -78.4942
      96 -78.2533      97 -93.3665      98 -93.3015      99 -93.0723     100 -93.2921
     101 -93.2881     102 -93.0451     103 -93.0427     104 -93.2997     105 -93.5475
     106 -93.1561     107 -93.1117     108 -93.4321     109 -45.1869     110 -45.0536
     111 -45.1701     112 -45.4194     113 -45.0026     114 -45.1856     115 -45.2125
     116 -45.0628     117 -45.2502     118 -45.2347     119 -45.4474     120 -45.1622
     121 -45.3268
```

Here p = 0.000, and C = −0.127 V with a scatter of 0.165 V, so the correction is 0.000 − 0.3382 × (0.000)² + 0.3382 × (−1.000)² − (−1.000)(−0.127) − (−1)(0.000) = +0.211 eV. Charge −1 then relaxes by (−1681.8073 + (0.211)) − (−1681.9890 + (−0.069)) = 0.46 eV. At these atoms the electron is spread widely enough to count as a band's, so the defect's own relaxation energy may be larger than this.

The level is the difference of the two formation energies, 2.37 − (0.54) = 1.83 eV above the valence band. At charge 0 an electron is on a host Mn 3.5 Å away. A carrier spread out at the other charge's atoms, so the marked energies may be only bounds, with no band shape.

| The carrier comes from or goes to the | Zero-phonon line (eV) | Absorption (eV) | Emission (eV) | Width at 300 K (eV) |
|---|---|---|---|---|
| conduction band | 1.88 − 1.83 = 0.04 | 0.04 + 0.82 = 0.87 ± 0.23 | 0.04 − 0.46 = −0.42 ± 0.17 or less (so no light) |  |
| valence band | 1.83 | 1.83 + 0.46 = 2.29 ± 0.17 or more | 1.83 − 0.82 = 1.01 ± 0.23 |  |

### The Mn-on-Ni antisite (+2/+1)

Among the native defects, the two relaxed states gave these values.

| State | E_defect − E_perfect (eV) | Far atoms' constant (V) | E_corr (eV) | E_f against the pure elements, at E_F = 0 (eV) |
|---|---|---|---|---|
| Mn-on-Ni antisite at +2 | −10.709 | 0.031 | 0.634 | −2.48 |
| Mn-on-Ni antisite at +1 | −7.832 | 0.004 | 0.170 | −2.29 |

At charge +2, with the atoms of charge +1, VASP ended with these iterations and levels, in eV.

```
       N       E                     dE             d eps       ncg     rms          rms(c)
...
DAV:  16    -0.164772391640E+04   -0.74324E-02   -0.80306E-02  2504   0.942E-01    0.144E+00
DAV:  17    -0.164773108225E+04   -0.71659E-02   -0.43133E-02  3176   0.549E-01    0.717E-01
DAV:  18    -0.164773280840E+04   -0.17262E-02   -0.14825E-02  2224   0.283E-01    0.508E-01
DAV:  19    -0.164773240531E+04    0.40309E-03   -0.47499E-03  2928   0.192E-01    0.280E-01
DAV:  20    -0.164773257804E+04   -0.17272E-03   -0.45547E-03  2800   0.161E-01    0.159E-01
DAV:  21    -0.164773277423E+04   -0.19619E-03   -0.72235E-04  1336   0.839E-02
   1 F= -.16477328E+04 E0= -.16477328E+04  d E =-.157118E-10  mag=     1.0000

  free  energy   TOTEN  =     -1647.73277423 eV
  energy  without entropy=    -1647.73277423  energy(sigma->0) =    -1647.73277423

 spin component 1
 k-point     1 :       0.2300   -0.2300    0.2500
  band No.  band energies     occupation
    500       1.7646      1.00000
    501       1.7778      1.00000
    502       1.7995      1.00000
    503       1.8689      1.00000
    504       1.9181      1.00000
    505       1.9602      1.00000
    506       2.1408      0.00000
    507       3.0837      0.00000
    508       4.3505      0.00000
    509       4.3695      0.00000
    510       4.3936      0.00000
    511       4.4209      0.00000
 spin component 2
 k-point     1 :       0.2300   -0.2300    0.2500
  band No.  band energies     occupation
    499       2.1375      1.00000
    500       2.2672      1.00000
    501       2.2785      1.00000
    502       2.3690      1.00000
    503       2.3785      1.00000
    504       2.3946      1.00000
    505       3.6653      0.00000
    506       3.7823      0.00000
    507       3.8208      0.00000
    508       3.8758      0.00000
    509       3.9506      0.00000
    510       3.9859      0.00000
```

This single point took 6 min of wall time on 16 CPU cores. Its potentials at the atoms were these, and are compared with those of the old charge's relaxed cell. Its atoms are O 1 to 72, Mn 73 to 97, Ni 98 to 108 and Hg 109 to 120.

```
       1 -75.9530       2 -75.4449       3 -76.0301       4 -75.7658       5 -76.3455
       6 -76.2932       7 -75.4058       8 -75.5088       9 -75.7064      10 -76.2571
      11 -76.5985      12 -76.3004      13 -76.2443      14 -76.0493      15 -75.3757
      16 -75.3954      17 -75.6807      18 -75.9175      19 -75.9531      20 -76.0560
      21 -76.2916      22 -76.8738      23 -76.3021      24 -75.5055      25 -75.9404
      26 -75.3854      27 -75.8620      28 -76.0960      29 -76.2849      30 -76.2965
      31 -75.3663      32 -75.5224      33 -75.6916      34 -76.2762      35 -76.8319
      36 -75.9256      37 -76.6704      38 -75.7975      39 -75.4148      40 -75.4321
      41 -75.7021      42 -75.9993      43 -75.9042      44 -76.1578      45 -76.0838
      46 -76.6296      47 -76.2728      48 -75.5167      49 -76.0831      50 -75.4119
      51 -75.8779      52 -75.9923      53 -76.3506      54 -77.1480      55 -75.4069
      56 -75.5841      57 -75.7532      58 -76.4173      59 -77.3876      60 -76.9729
      61 -77.2096      62 -76.8579      63 -75.4038      64 -75.4354      65 -75.7339
      66 -76.0808      67 -76.8373      68 -76.0109      69 -76.3090      70 -76.7253
      71 -76.3039      72 -75.5575      73 -78.1975      74 -78.2376      75 -78.2291
      76 -78.7594      77 -78.7583      78 -78.9790      79 -78.5640      80 -78.2193
      81 -78.2256      82 -78.2247      83 -78.2036      84 -78.6746      85 -78.6236
      86 -78.7191      87 -79.0883      88 -78.2435      89 -78.2662      90 -78.2731
      91 -78.2524      92 -79.1182      93 -79.4684      94 -78.9808      95 -78.7476
      96 -78.8975      97 -78.2728      98 -93.6828      99 -93.1166     100 -93.1090
     101 -93.5253     102 -93.6495     103 -93.1171     104 -93.1139     105 -93.6031
     106 -93.1273     107 -93.1107     108 -93.8055     109 -45.1641     110 -45.0941
     111 -45.1080     112 -45.2178     113 -45.1566     114 -45.2516     115 -45.2697
     116 -45.1299     117 -45.4551     118 -45.4080     119 -45.4887     120 -45.1669
```

Here p = −0.485, and C = 0.059 V with a scatter of 0.062 V, so the correction is 0.170 − 0.3382 × (0.515)² + 0.3382 × (1.515)² − (1.515)(0.059) − (+1)(0.004) = +0.763 eV. Charge +2 then relaxes by (−1647.7328 + (0.763)) − (−1648.3035 + (0.634)) = 0.70 eV.

At charge +1, with the atoms of charge +2, VASP ended with these iterations and levels, in eV.

```
       N       E                     dE             d eps       ncg     rms          rms(c)
...
DAV:  14    -0.164477817023E+04    0.39598E-01   -0.35302E-01  3232   0.148E+00    0.302E+00
DAV:  15    -0.164479976990E+04   -0.21600E-01   -0.75767E-02  2624   0.778E-01    0.176E+00
DAV:  16    -0.164479553460E+04    0.42353E-02   -0.20032E-01  3088   0.124E+00    0.805E-01
DAV:  17    -0.164479659238E+04   -0.10578E-02   -0.42954E-02  2808   0.604E-01    0.371E-01
DAV:  18    -0.164479688388E+04   -0.29151E-03   -0.12587E-02  2440   0.237E-01    0.218E-01
DAV:  19    -0.164479665595E+04    0.22794E-03   -0.19999E-03  2104   0.120E-01
   1 F= -.16447967E+04 E0= -.16447967E+04  d E =-.163635E-15  mag=     2.0001

  free  energy   TOTEN  =     -1644.79665595 eV
  energy  without entropy=    -1644.79665595  energy(sigma->0) =    -1644.79665595

 spin component 1
 k-point     1 :       0.2300   -0.2300    0.2500
  band No.  band energies     occupation
    501       1.7944      1.00000
    502       1.8955      1.00000
    503       1.9420      1.00000
    504       1.9995      1.00000
    505       2.0284      1.00000
    506       3.7075      1.00000
    507       4.2217      0.00000
    508       4.2287      0.00000
    509       4.2396      0.00000
    510       4.3435      0.00000
    511       4.3937      0.00000
    512       4.4583      0.00000
 spin component 2
 k-point     1 :       0.2300   -0.2300    0.2500
  band No.  band energies     occupation
    499       1.9915      1.00000
    500       2.1164      1.00000
    501       2.1240      1.00000
    502       2.2174      1.00000
    503       2.2233      1.00000
    504       2.2381      1.00000
    505       4.0011      0.00000
    506       4.0316      0.00000
    507       4.0552      0.00000
    508       4.1436      0.00000
    509       4.2040      0.00000
    510       4.2519      0.00000
```

This single point took 11 min of wall time on 16 CPU cores. Its potentials at the atoms were these, and are compared with those of the old charge's relaxed cell. Its atoms are O 1 to 72, Mn 73 to 97, Ni 98 to 108 and Hg 109 to 120.

```
       1 -76.1211       2 -75.5977       3 -75.7325       4 -75.7900       5 -76.1873
       6 -76.2761       7 -75.5560       8 -75.7055       9 -75.9260      10 -76.4418
      11 -76.6363      12 -75.9403      13 -76.2357      14 -75.8834      15 -75.6068
      16 -75.6001      17 -75.9160      18 -76.1178      19 -75.8279      20 -75.9447
      21 -76.1050      22 -76.7133      23 -76.4728      24 -75.7094      25 -76.1460
      26 -75.5808      27 -75.7786      28 -75.7404      29 -76.1676      30 -76.3063
      31 -75.5968      32 -75.7231      33 -75.9236      34 -76.4504      35 -76.7021
      36 -75.8600      37 -76.3118      38 -75.8151      39 -75.5672      40 -75.5999
      41 -75.9000      42 -76.1186      43 -75.8139      44 -75.9477      45 -76.0736
      46 -76.6213      47 -76.4589      48 -75.7148      49 -76.0441      50 -75.5691
      51 -75.7458      52 -75.8267      53 -76.1721      54 -76.3483      55 -75.5739
      56 -75.7129      57 -75.8940      58 -76.3380      59 -76.5752      60 -76.2073
      61 -76.6090      62 -75.8008      63 -75.5913      64 -75.5649      65 -75.8693
      66 -76.1389      67 -75.9381      68 -75.9073      69 -76.0557      70 -76.6127
      71 -76.4372      72 -75.6821      73 -78.3962      74 -78.4273      75 -78.3983
      76 -78.6315      77 -78.6260      78 -78.6602      79 -78.5799      80 -78.4382
      81 -78.3971      82 -78.4395      83 -78.4037      84 -78.5986      85 -78.6063
      86 -78.6486      87 -78.6264      88 -78.4283      89 -78.3711      90 -78.4169
      91 -78.3620      92 -78.6485      93 -77.2554      94 -78.6281      95 -78.6041
      96 -78.6090      97 -78.3955      98 -93.4954      99 -93.2652     100 -93.2857
     101 -93.4524     102 -93.4934     103 -93.2808     104 -93.2645     105 -93.4643
     106 -93.2832     107 -93.2637     108 -93.5229     109 -45.2725     110 -45.2363
     111 -45.2568     112 -45.2815     113 -45.2976     114 -45.2973     115 -45.2772
     116 -45.2410     117 -45.2076     118 -45.1011     119 -45.3494     120 -45.2325
```

Here p = −0.971, and C = −0.043 V with a scatter of 0.035 V, so the correction is 0.634 − 0.3382 × (1.029)² + 0.3382 × (0.029)² − (0.029)(−0.043) − (−1)(0.031) = +0.308 eV. Charge +1 then relaxes by (−1644.7967 + (0.308)) − (−1645.4260 + (0.170)) = 0.77 eV.

The level is the difference of the two formation energies, −2.29 − (−2.48) = 0.19 eV above the valence band. Between the two relaxed structures the atoms move by ΔQ = √(Σ m Δr²) = 3.17 amu^½ Å, and the furthest by 0.21 Å. ΔQ counts only the supercell's atoms, so the frequency takes the relaxation energies E′ before any correction, 0.571 eV at charge +2 and 0.629 eV at +1. Taking that one coordinate as harmonic, ħω = ħ√(2E′)/ΔQ is then 21.8 and 22.9 meV. The Huang–Rhys factors, the corrected energies over those, are 32.1 and 33.5. An emission band's width is √(8 ln 2) S_g ħω_g √(coth(ħω_e/2kT)/S_e), where g is the state that it ends in and e the one that it starts from.

| The carrier comes from or goes to the | Zero-phonon line (eV) | Absorption (eV) | Emission (eV) | Width at 300 K (eV) |
|---|---|---|---|---|
| conduction band | 1.88 − 0.19 = 1.69 | 1.69 + 0.70 = 2.39 ± 0.10 | 1.69 − 0.77 = 0.92 ± 0.07 | 0.51 |
| valence band | 0.19 | 0.19 + 0.77 = 0.96 ± 0.07 | 0.19 − 0.70 = −0.51 ± 0.10 (so no light) |  |

### The Mn-on-Ni antisite (+1/0)

Among the native defects, the two relaxed states gave these values.

| State | E_defect − E_perfect (eV) | Far atoms' constant (V) | E_corr (eV) | E_f against the pure elements, at E_F = 0 (eV) |
|---|---|---|---|---|
| Mn-on-Ni antisite at +1 | −7.832 | 0.004 | 0.170 | −2.29 |
| Mn-on-Ni antisite at 0 | −4.267 | 0.000 | 0.000 | −1.12 |

At charge +1, with the atoms of charge 0, VASP ended with these iterations and levels, in eV.

```
       N       E                     dE             d eps       ncg     rms          rms(c)
...
DAV:  14    -0.164469699111E+04    0.27735E-01   -0.29905E-01  3072   0.137E+00    0.298E+00
DAV:  15    -0.164470976479E+04   -0.12774E-01   -0.74492E-02  2672   0.660E-01    0.167E+00
DAV:  16    -0.164470789383E+04    0.18710E-02   -0.10107E-01  3264   0.850E-01    0.708E-01
DAV:  17    -0.164470987512E+04   -0.19813E-02   -0.26592E-02  2808   0.504E-01    0.295E-01
DAV:  18    -0.164471037684E+04   -0.50172E-03   -0.92776E-03  2344   0.250E-01    0.191E-01
DAV:  19    -0.164471049731E+04   -0.12047E-03   -0.12950E-03  1776   0.114E-01
   1 F= -.16447105E+04 E0= -.16447105E+04  d E =-.265423E-15  mag=     2.0001

  free  energy   TOTEN  =     -1644.71049731 eV
  energy  without entropy=    -1644.71049731  energy(sigma->0) =    -1644.71049731

 spin component 1
 k-point     1 :       0.2300   -0.2300    0.2500
  band No.  band energies     occupation
    501       1.8208      1.00000
    502       1.8869      1.00000
    503       1.9669      1.00000
    504       2.0261      1.00000
    505       2.0724      1.00000
    506       2.4286      1.00000
    507       3.8653      0.00000
    508       4.2896      0.00000
    509       4.3066      0.00000
    510       4.3174      0.00000
    511       4.3526      0.00000
    512       4.4013      0.00000
 spin component 2
 k-point     1 :       0.2300   -0.2300    0.2500
  band No.  band energies     occupation
    499       2.0563      1.00000
    500       2.1810      1.00000
    501       2.1981      1.00000
    502       2.2793      1.00000
    503       2.2908      1.00000
    504       2.3147      1.00000
    505       2.5976      0.00000
    506       3.5388      0.00000
    507       3.9652      0.00000
    508       4.0287      0.00000
    509       4.0870      0.00000
    510       4.1563      0.00000
```

This single point took 10 min of wall time on 16 CPU cores. Its potentials at the atoms were these, and are compared with those of the old charge's relaxed cell. Its atoms are O 1 to 72, Mn 73 to 97, Ni 98 to 108 and Hg 109 to 120.

```
       1 -76.0683       2 -75.5401       3 -76.1971       4 -75.6835       5 -76.1776
       6 -76.2742       7 -75.5032       8 -75.5906       9 -75.8135      10 -76.3377
      11 -76.4802      12 -75.9646      13 -76.1705      14 -75.9042      15 -75.4874
      16 -75.5025      17 -75.8335      18 -76.0098      19 -75.7271      20 -75.9600
      21 -76.1569      22 -76.9975      23 -76.4441      24 -75.6266      25 -76.0196
      26 -75.4852      27 -75.6920      28 -75.9057      29 -76.0726      30 -76.1849
      31 -75.4796      32 -75.6017      33 -75.7929      34 -76.4028      35 -76.7344
      36 -75.7790      37 -76.3414      38 -75.6976      39 -75.4909      40 -75.5218
      41 -75.7944      42 -76.0550      43 -75.7815      44 -75.9069      45 -75.9707
      46 -76.5359      47 -76.3591      48 -75.5992      49 -76.0910      50 -75.5044
      51 -75.7824      52 -75.8231      53 -76.4534      54 -76.5930      55 -75.4896
      56 -75.6400      57 -75.8029      58 -76.4318      59 -76.7422      60 -76.7564
      61 -76.8125      62 -76.0100      63 -75.5109      64 -75.5377      65 -75.8081
      66 -76.1243      67 -76.4945      68 -75.9925      69 -76.3639      70 -76.5655
      71 -76.3672      72 -75.6364      73 -78.3056      74 -78.3510      75 -78.3471
      76 -78.5866      77 -78.7093      78 -78.8694      79 -78.4683      80 -78.3365
      81 -78.3216      82 -78.3278      83 -78.3030      84 -78.5512      85 -78.5296
      86 -78.5357      87 -78.8492      88 -78.3349      89 -78.3473      90 -78.3435
      91 -78.3274      92 -79.2858      93 -77.7810      94 -78.6737      95 -78.7314
      96 -78.6704      97 -78.3570      98 -93.4273      99 -93.2011     100 -93.2084
     101 -93.5404     102 -93.4142     103 -93.1897     104 -93.1880     105 -93.3969
     106 -93.2215     107 -93.2266     108 -93.5974     109 -45.2757     110 -45.1273
     111 -45.1761     112 -45.3576     113 -45.1976     114 -45.3473     115 -45.2448
     116 -45.1669     117 -45.3443     118 -45.2658     119 -45.4436     120 -45.1594
```

Here p = 0.000, and C = 0.024 V with a scatter of 0.036 V, so the correction is 0.000 − 0.3382 × (0.000)² + 0.3382 × (1.000)² − (1.000)(0.024) − (+1)(0.000) = +0.314 eV. Charge +1 then relaxes by (−1644.7105 + (0.314)) − (−1645.4260 + (0.170)) = 0.86 eV.

At charge 0, with the atoms of charge +1, VASP ended with these iterations and levels, in eV.

```
       N       E                     dE             d eps       ncg     rms          rms(c)
...
DAV:  16    -0.164138890391E+04   -0.66572E-02   -0.68128E-02  2744   0.739E-01    0.132E+00
DAV:  17    -0.164139108294E+04   -0.21790E-02   -0.23846E-02  2816   0.401E-01    0.784E-01
DAV:  18    -0.164139167641E+04   -0.59347E-03   -0.12910E-02  2888   0.295E-01    0.446E-01
DAV:  19    -0.164139213782E+04   -0.46141E-03   -0.54164E-03  2504   0.165E-01    0.366E-01
DAV:  20    -0.164139269169E+04   -0.55387E-03   -0.16713E-03  1944   0.111E-01    0.190E-01
DAV:  21    -0.164139287114E+04   -0.17945E-03   -0.39903E-04  1144   0.720E-02
   1 F= -.16413929E+04 E0= -.16413926E+04  d E =-.551732E-03  mag=     1.0000

  free  energy   TOTEN  =     -1641.39287114 eV
  energy  without entropy=    -1641.39231941  energy(sigma->0) =    -1641.39259527

 spin component 1
 k-point     1 :       0.2300   -0.2300    0.2500
  band No.  band energies     occupation
    501       1.9308      1.00000
    502       2.0634      1.00000
    503       2.1172      1.00000
    504       2.1686      1.00000
    505       2.2207      1.00000
    506       2.8034      1.00000
    507       4.1195      0.00000
    508       4.1307      0.00000
    509       4.1342      0.00000
    510       4.2412      0.00000
    511       4.2664      0.00000
    512       4.3204      0.00000
 spin component 2
 k-point     1 :       0.2300   -0.2300    0.2500
  band No.  band energies     occupation
    500       2.0093      1.00000
    501       2.0186      1.00000
    502       2.1082      1.00000
    503       2.1165      1.00000
    504       2.1284      1.00000
    505       4.1119      0.99299
    506       4.1814      0.00701
    507       4.2166      0.00000
    508       4.2786      0.00000
    509       4.3697      0.00000
    510       4.4508      0.00000
    511       4.4884      0.00000
```

This single point took 9 min of wall time on 16 CPU cores. Its potentials at the atoms were these, and are compared with those of the old charge's relaxed cell. Its atoms are O 1 to 72, Mn 73 to 97, Ni 98 to 108 and Hg 109 to 120.

```
       1 -76.1791       2 -75.7166       3 -75.4393       4 -75.5856       5 -75.9630
       6 -76.0900       7 -75.6936       8 -75.8116       9 -76.0164      10 -76.5404
      11 -76.4591      12 -75.7512      13 -76.0877      14 -75.5420      15 -75.7030
      16 -75.7137      17 -75.9895      18 -76.1902      19 -75.6469      20 -75.6587
      21 -75.8923      22 -76.3205      23 -76.5111      24 -75.7909      25 -76.2011
      26 -75.7059      27 -75.6245      28 -75.5988      29 -75.9412      30 -76.1498
      31 -75.6939      32 -75.8145      33 -76.0084      34 -76.5032      35 -76.4579
      36 -75.6714      37 -76.1216      38 -75.5825      39 -75.7043      40 -75.7153
      41 -76.0071      42 -76.1880      43 -75.6059      44 -75.7927      45 -75.9175
      46 -76.4787      47 -76.5518      48 -75.8218      49 -76.2395      50 -75.6946
      51 -75.5925      52 -75.5505      53 -75.8102      54 -76.4522      55 -75.6928
      56 -75.8164      57 -76.0125      58 -76.5733      59 -76.4392      60 -75.8715
      61 -76.5844      62 -75.6066      63 -75.6858      64 -75.6964      65 -76.0064
      66 -76.2341      67 -75.8200      68 -75.6792      69 -75.7585      70 -76.4979
      71 -76.5510      72 -75.8166      73 -78.5095      74 -78.5316      75 -78.5000
      76 -78.4124      77 -78.2567      78 -78.3484      79 -78.2736      80 -78.5342
      81 -78.5060      82 -78.5417      83 -78.5168      84 -78.4073      85 -78.3757
      86 -78.4468      87 -78.1707      88 -78.5397      89 -78.5105      90 -78.5439
      91 -78.5175      92 -77.9145      93 -77.3748      94 -78.4124      95 -78.3949
      96 -78.2494      97 -78.5409      98 -93.3035      99 -93.3856     100 -93.3970
     101 -93.2468     102 -93.2971     103 -93.4057     104 -93.4028     105 -93.3203
     106 -93.3919     107 -93.3795     108 -93.4396     109 -45.2703     110 -45.2513
     111 -45.2710     112 -45.1812     113 -45.3132     114 -45.2642     115 -45.2606
     116 -45.2662     117 -45.4046     118 -45.2450     119 -45.4304     120 -45.2783
```

Here p = −0.485, and C = −0.065 V with a scatter of 0.075 V, so the correction is 0.170 − 0.3382 × (0.515)² + 0.3382 × (−0.485)² − (−0.485)(−0.065) − (−1)(0.004) = +0.132 eV. Charge 0 then relaxes by (−1641.3926 + (0.132)) − (−1641.8609 + (0.000)) = 0.60 eV. At these atoms the electron is spread widely enough to count as a band's, so the defect's own relaxation energy may be larger than this.

The level is the difference of the two formation energies, −1.12 − (−2.29) = 1.17 eV above the valence band. A carrier spread out at the other charge's atoms, so the marked energies may be only bounds, with no band shape.

| The carrier comes from or goes to the | Zero-phonon line (eV) | Absorption (eV) | Emission (eV) | Width at 300 K (eV) |
|---|---|---|---|---|
| conduction band | 1.88 − 1.17 = 0.70 | 0.70 + 0.86 = 1.56 ± 0.04 | 0.70 − 0.60 = 0.10 ± 0.05 or less |  |
| valence band | 1.17 | 1.17 + 0.60 = 1.77 ± 0.05 or more | 1.17 − 0.86 = 0.31 ± 0.04 |  |

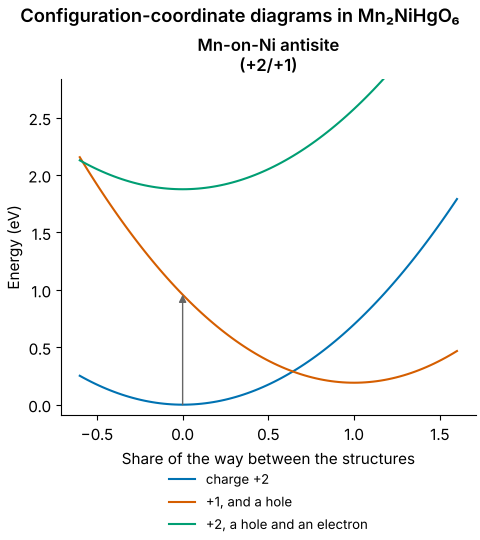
For one transition that has a band shape, each charge state's energy along the straight line between the two relaxed structures, drawn as a parabola through its two calculated points. The arrow up is absorption of an electron from the valence band into the defect, and any arrow down is emission as a hole is caught. The green curve is the blue one raised by the gap.

### Limits

Only two points fix each parabola, so a large change of structure is described roughly. No transition's strength was calculated, nor the rate at which it would pass without light, so these are where bands would lie and not how bright they would be. An absorption above the gap would be hidden by the crystal's own. The error bars leave out the cell's size and the functional. The Hg interstitial (+2/+1) and Hg interstitial (+1/0) are left out, as the orbital that would be filled or emptied is centred far from the defect.
